# Simulated properties of NaZn6Cu6Ag5I24, polymorph S908

The nominal charges in NaZn6Cu6Ag5I24 are Na +1, Zn +2, Cu +1, Ag +1 and I -1. A structure search gave the polymorphs and their orderings their names. “The learned potential” is the interatomic potential of that search. Our DFT code, like VASP, is a plane-wave DFT code. These logs supplement a report on the compound, whose other calculations supply the inputs that aren't derived here.

S908, an ordered state, as relaxed in r²SCAN+rVV10 with no U, in fractional coordinates:
P1; a 8.799, b 11.495, c 14.795, α 91.7, β 90.9, γ 112.4
Na 0.446 0.275 0.257
Zn 0.146 0.343 0.344
Zn 0.169 0.335 0.828
Zn 0.504 0.999 0.998
Zn 0.495 0.998 0.499
Zn 0.830 0.666 0.666
Zn 0.833 0.670 0.164
Cu 0.578 0.668 0.415
Cu 0.584 0.666 0.914
Cu 0.928 0.331 0.076
Cu 0.907 0.333 0.577
Cu 0.249 0.999 0.747
Cu 0.252 0.990 0.252
Ag 0.990 0.001 0.993
Ag 0.993 0.000 0.499
Ag 0.329 0.665 0.664
Ag 0.333 0.670 0.165
Ag 0.665 0.335 0.833
I 0.864 0.735 0.497
I 0.644 0.759 0.254
I 0.436 0.425 0.426
I 0.044 0.088 0.818
I 0.871 0.737 0.995
I 0.640 0.758 0.754
I 0.446 0.422 0.923
I 0.052 0.091 0.321
I 0.205 0.403 0.169
I 0.981 0.425 0.918
I 0.783 0.090 0.091
I 0.369 0.752 0.486
I 0.195 0.400 0.660
I 0.931 0.411 0.415
I 0.776 0.088 0.590
I 0.377 0.753 0.987
I 0.536 0.069 0.831
I 0.307 0.091 0.587
I 0.113 0.756 0.756
I 0.730 0.426 0.149
I 0.541 0.065 0.331
I 0.302 0.079 0.087
I 0.111 0.750 0.258
I 0.705 0.420 0.656
Na has 6 I at 2.97–3.46 Å; Zn has 4 I at 2.53–2.70 Å; Cu has 4 I at 2.56–2.66 Å; Ag has 4 I at 2.79–2.87 Å.
By those neighbours, no two Na share an anion; no two Zn share an anion; no two Cu share an anion; no two Ag share an anion. All the bonds between cations and anions together form a three-dimensional network.

A calculation below may use another cell or other axes, or relax the structure again.

## Thermal expansion and heat capacity of polymorph S908

The phonons here are calculated in the learned interatomic potential that was used for the structure search.

A harmonic crystal doesn't expand. A real one does because its frequencies change with strain, so that straining it can lower the phonons' free energy at the cost of some elastic energy. Two routes are taken. The first expands to first order about the static structure, which gives every direction. The second finds the least of the free energy over several volumes, which also gives the bulk modulus against temperature, but it keeps the static shape of the cell at each volume. Neither includes the change of frequency that the phonons' own amplitudes bring.

### Polymorph S908

The structure (P1, 42 atoms) was taken from DFT and relaxed again in the learned potential, since phonons need a structure at rest in the forces that are used. Its volume went from 32.924 to 32.586 Å³ per atom, a change of −1.0%, and the furthest that an atom moved within the cell was 0.184 Å. The conventional cell is then a = 8.716, b = 11.469 and c = 14.802 Å, with α = 91.4°, β = 90.9° and γ = 112.2°.

The force constants come from moving each of the 42 atoms of the primitive cell by ±0.02 Å along three axes, in a supercell of 210 atoms whose shortest repeat is 18.5 Å. On a mesh of 10×8×6 wave vectors, which avoids Γ, the frequencies reach 6.67 THz and average 2.87 THz. The lowest is 0.08 THz, so none is imaginary.

The mesh's modes are spread as follows, per atom of the crystal. Each mode is divided among the elements by their shares of its kinetic energy.

| Frequency (THz) | All | Na | Cu | Zn | Ag | I |
| --- | --- | --- | --- | --- | --- | --- |
| 0.00 to 0.22 | 0.0019 | 0.0000 | 0.0002 | 0.0002 | 0.0002 | 0.0013 |
| 0.22 to 0.44 | 0.0133 | 0.0001 | 0.0012 | 0.0012 | 0.0018 | 0.0090 |
| 0.44 to 0.67 | 0.0568 | 0.0011 | 0.0053 | 0.0043 | 0.0089 | 0.0373 |
| 0.67 to 0.89 | 0.1801 | 0.0022 | 0.0160 | 0.0102 | 0.0431 | 0.1086 |
| 0.89 to 1.11 | 0.2582 | 0.0016 | 0.0351 | 0.0114 | 0.0516 | 0.1584 |
| 1.11 to 1.33 | 0.2476 | 0.0015 | 0.0385 | 0.0115 | 0.0494 | 0.1467 |
| 1.33 to 1.56 | 0.1575 | 0.0014 | 0.0186 | 0.0182 | 0.0215 | 0.0977 |
| 1.56 to 1.78 | 0.2161 | 0.0016 | 0.0203 | 0.0401 | 0.0122 | 0.1419 |
| 1.78 to 2.00 | 0.1570 | 0.0017 | 0.0222 | 0.0229 | 0.0050 | 0.1052 |
| 2.00 to 2.22 | 0.0209 | 0.0007 | 0.0025 | 0.0023 | 0.0006 | 0.0148 |
| 2.45 to 2.67 | 0.0562 | 0.0002 | 0.0031 | 0.0016 | 0.0016 | 0.0497 |
| 2.67 to 2.89 | 0.0709 | 0.0010 | 0.0045 | 0.0032 | 0.0056 | 0.0566 |
| 2.89 to 3.11 | 0.1080 | 0.0014 | 0.0093 | 0.0036 | 0.0138 | 0.0800 |
| 3.11 to 3.33 | 0.1544 | 0.0070 | 0.0150 | 0.0032 | 0.0357 | 0.0934 |
| 3.33 to 3.56 | 0.1957 | 0.0045 | 0.0294 | 0.0028 | 0.0459 | 0.1131 |
| 3.56 to 3.78 | 0.2052 | 0.0014 | 0.0397 | 0.0025 | 0.0384 | 0.1232 |
| 3.78 to 4.00 | 0.1400 | 0.0004 | 0.0328 | 0.0014 | 0.0153 | 0.0900 |
| 4.00 to 4.22 | 0.1411 | 0.0016 | 0.0508 | 0.0021 | 0.0049 | 0.0817 |
| 4.22 to 4.45 | 0.1190 | 0.0006 | 0.0532 | 0.0120 | 0.0008 | 0.0524 |
| 4.45 to 4.67 | 0.0476 | 0.0015 | 0.0270 | 0.0008 | 0.0001 | 0.0183 |
| 4.89 to 5.11 | 0.0422 | 0.0019 | 0.0005 | 0.0259 | 0.0001 | 0.0137 |
| 5.11 to 5.34 | 0.1293 | 0.0024 | 0.0010 | 0.0831 | 0.0003 | 0.0426 |
| 5.34 to 5.56 | 0.1090 | 0.0136 | 0.0016 | 0.0614 | 0.0002 | 0.0323 |
| 5.56 to 5.78 | 0.0686 | 0.0126 | 0.0004 | 0.0372 | 0.0001 | 0.0182 |
| 5.78 to 6.00 | 0.0706 | 0.0072 | 0.0002 | 0.0435 | 0.0001 | 0.0196 |
| 6.00 to 6.22 | 0.0089 | 0.0006 | 0.0000 | 0.0059 | 0.0000 | 0.0024 |
| 6.45 to 6.67 | 0.0238 | 0.0015 | 0.0001 | 0.0163 | 0.0000 | 0.0060 |

#### Heat capacity and entropy

With x = hν/kT, a mode adds k·x²eˣ/(eˣ − 1)² to the heat capacity, k[x/(eˣ − 1) − ln(1 − e⁻ˣ)] to the entropy, and hν/2 + kT ln(1 − e⁻ˣ) to the free energy. These are averaged over the mesh, and given per atom. The mean square frequency is 10.82 THz², which corresponds to a Debye temperature of (h/k)·√(5⟨ν²⟩/3) = 204 K.

| T (K) | Free energy (meV) | Energy (meV) | Entropy (k) | Cv (k) | Cv (J/(g K)) |
| --- | --- | --- | --- | --- | --- |
| 0 | 17.79 | 17.79 | 0.0000 | 0.0000 | 0.0000 |
| 30 | 17.16 | 18.99 | 0.7073 | 1.0847 | 0.0865 |
| 40 | 16.39 | 20.07 | 1.0680 | 1.4306 | 0.1140 |
| 50 | 15.32 | 21.44 | 1.4196 | 1.7217 | 0.1372 |
| 75 | 11.37 | 25.73 | 2.2220 | 2.2212 | 0.1770 |
| 100 | 5.83 | 30.85 | 2.9025 | 2.4965 | 0.1990 |
| 125 | −1.06 | 36.41 | 3.4780 | 2.6538 | 0.2115 |
| 150 | −9.09 | 42.24 | 3.9710 | 2.7495 | 0.2191 |
| 200 | −28.01 | 54.33 | 4.7781 | 2.8529 | 0.2274 |
| 250 | −50.03 | 66.75 | 5.4208 | 2.9039 | 0.2314 |
| 300 | −74.57 | 79.33 | 5.9530 | 2.9325 | 0.2337 |
| 350 | −101.22 | 92.00 | 6.4064 | 2.9500 | 0.2351 |
| 400 | −129.69 | 104.74 | 6.8012 | 2.9615 | 0.2360 |
| 450 | −159.76 | 117.52 | 7.1505 | 2.9695 | 0.2367 |
| 500 | −191.26 | 130.33 | 7.4636 | 2.9752 | 0.2371 |
| 600 | −257.98 | 156.00 | 8.0068 | 2.9827 | 0.2377 |
| 700 | −329.02 | 181.72 | 8.4670 | 2.9873 | 0.2381 |
| 800 | −403.74 | 207.48 | 8.8661 | 2.9902 | 0.2383 |
| 900 | −481.68 | 233.26 | 9.2184 | 2.9922 | 0.2385 |
| 1000 | −562.51 | 259.05 | 9.5337 | 2.9937 | 0.2386 |

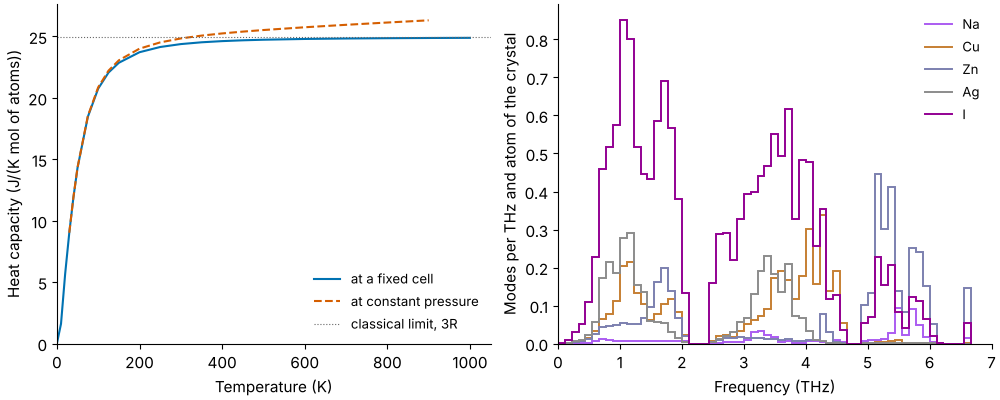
The lattice's heat capacity in S908 (left), and the density of the phonons from which it comes, divided among the elements by their shares of each mode's kinetic energy (right). The curve at constant pressure ends before the strain from warming passes 1.7% in the mean or 3% in one direction.

#### Stiffness

The cell was strained by ±0.6% in each of the six Voigt directions, with shears as engineering strains, and its atoms were relaxed each time. x, y and z are the Cartesian axes in which the conventional cell's unit vectors are a = (1.000, 0.000, 0.000), b = (−0.378, 0.926, 0.000), c = (−0.017, −0.032, 0.999). Stresses are in GPa, and positive in tension.

| Strain | xx | yy | zz | yz | xz | xy | Energy (meV/atom) | Largest shift (Å) |
| --- | --- | --- | --- | --- | --- | --- | --- | --- |
| +xx | 0.199 | 0.077 | 0.094 | 0.020 | −0.004 | −0.001 | 0.124 | 0.021 |
| −xx | −0.208 | −0.081 | −0.099 | −0.020 | 0.004 | 0.001 | 0.128 | 0.021 |
| +yy | 0.077 | 0.218 | 0.076 | 0.005 | −0.003 | −0.002 | 0.136 | 0.028 |
| −yy | −0.081 | −0.226 | −0.081 | −0.005 | 0.003 | 0.002 | 0.139 | 0.023 |
| +zz | 0.094 | 0.076 | 0.211 | −0.015 | 0.001 | −0.001 | 0.131 | 0.025 |
| −zz | −0.100 | −0.081 | −0.220 | 0.017 | −0.001 | 0.001 | 0.135 | 0.022 |
| +yz | 0.020 | 0.004 | −0.016 | 0.044 | −0.002 | 0.000 | 0.028 | 0.021 |
| −yz | −0.020 | −0.005 | 0.016 | −0.043 | 0.002 | 0.000 | 0.028 | 0.024 |
| +xz | −0.004 | −0.003 | 0.000 | −0.002 | 0.066 | 0.020 | 0.042 | 0.017 |
| −xz | 0.004 | 0.003 | −0.002 | 0.002 | −0.067 | −0.020 | 0.042 | 0.018 |
| +xy | −0.001 | −0.002 | −0.002 | 0.000 | 0.020 | 0.046 | 0.030 | 0.016 |
| −xy | 0.001 | 0.001 | 0.001 | 0.000 | −0.020 | −0.046 | 0.030 | 0.017 |

Each column of the stiffness is the difference between two such stresses over 0.012. So C₁₁ = (0.199 − (−0.208))/0.012 = 33.9 GPa. Making the matrix symmetric and giving it the relaxed structure's symmetry changes no entry by more than 0.1 GPa.

| C (GPa) | xx | yy | zz | yz | xz | xy |
| --- | --- | --- | --- | --- | --- | --- |
| xx | 33.9 | 13.2 | 16.1 | 3.4 | −0.7 | −0.1 |
| yy | 13.2 | 37.0 | 13.1 | 0.8 | −0.6 | −0.3 |
| zz | 16.1 | 13.1 | 35.9 | −2.7 | 0.1 | −0.2 |
| yz | 3.4 | 0.8 | −2.7 | 7.2 | −0.3 | 0.0 |
| xz | −0.7 | −0.6 | 0.1 | −0.3 | 11.1 | 3.4 |
| xy | −0.1 | −0.3 | −0.2 | 0.0 | 3.4 | 7.7 |

Its least eigenvalue is 5.6 GPa, so it resists every strain. Its inverse is the compliance S, and one over the sum of S's upper left nine entries is the static bulk modulus under even pressure, 21.2 GPa.

#### Grüneisen parameters

The force constants were calculated again in each of the twelve strained cells. A mode with eigenvector e and angular frequency ω then has γᵢ = −⟨e|∂D/∂εᵢ|e⟩/(2ω²) = −∂ln ω/∂εᵢ, where D is the dynamical matrix, and its volume parameter is the mean of γ along x, y and z. The optical modes at Γ are these. Modes within 0.005 THz share their mean. No separate long-range electric term is added to the phonons, so the splitting of longitudinal from transverse optical modes is missing at Γ and rough near it.

| Mode | THz | Mostly | γ xx | γ yy | γ zz | γ volume |
| --- | --- | --- | --- | --- | --- | --- |
| 4 | 0.64 | I 64% | 0.17 | 3.53 | 2.43 | 2.04 |
| 5 | 0.69 | I 65% | 0.22 | 1.29 | −1.25 | 0.09 |
| 6 | 0.71 | I 63% | −0.56 | 0.25 | −0.65 | −0.32 |
| 7 | 0.73 | I 58% | −0.13 | 0.12 | 0.17 | 0.05 |
| 8 | 0.75 | I 60% | −0.08 | −0.11 | −0.65 | −0.28 |
| 9 | 0.76 | I 55% | −0.23 | −0.32 | 0.18 | −0.12 |
| 10 | 0.78 | I 56% | 0.02 | 0.42 | −0.06 | 0.13 |
| 11 | 0.80 | I 59% | −0.14 | 0.72 | 0.42 | 0.33 |
| 12 | 0.82 | I 62% | −0.17 | 0.02 | 0.40 | 0.08 |
| 13 | 0.86 | I 57% | 0.14 | 0.09 | −0.59 | −0.12 |
| 14 | 0.91 | I 58% | 0.49 | 0.28 | 0.21 | 0.33 |
| 15 | 0.93 | I 65% | 0.18 | −0.63 | 1.12 | 0.22 |
| 16 | 0.98 | I 63% | 0.55 | 0.78 | 1.29 | 0.87 |
| 17 | 1.00 | I 60% | 0.85 | 0.46 | 1.33 | 0.88 |
| 18 | 1.02 | I 65% | 0.41 | 1.13 | 1.11 | 0.89 |
| 19 | 1.06 | I 62% | 0.19 | 0.51 | 0.92 | 0.54 |
| 20 | 1.08 | I 63% | 0.62 | 0.57 | 1.05 | 0.75 |
| 21 | 1.09 | I 62% | 0.19 | 0.17 | 0.27 | 0.21 |
| 22 | 1.10 | I 59% | −0.10 | 0.59 | 0.38 | 0.29 |
| 23 | 1.11 | I 59% | 0.34 | 0.68 | 0.22 | 0.41 |
| 24 | 1.12 | I 56% | 0.69 | 1.01 | 0.38 | 0.69 |
| 25 | 1.13 | I 63% | 0.63 | 0.44 | 0.82 | 0.63 |
| 26 | 1.15 | I 59% | 0.28 | 0.76 | 0.53 | 0.53 |
| 27 | 1.16 | I 60% | 0.22 | 0.62 | 0.44 | 0.42 |
| 28 | 1.19 | I 56% | 0.39 | 1.21 | 0.91 | 0.84 |
| 29 | 1.21 | I 55% | 0.28 | 1.34 | 0.98 | 0.86 |
| 30 | 1.24 | I 64% | 0.78 | 1.29 | 0.72 | 0.93 |
| 31 | 1.28 | I 68% | 0.73 | 1.08 | 1.96 | 1.26 |
| 32 | 1.33 | I 54% | 0.49 | 0.86 | 0.59 | 0.65 |
| 33 | 1.33 | I 59% | 0.73 | 1.46 | 0.57 | 0.92 |
| 34 | 1.35 | I 59% | 0.31 | 1.09 | 0.69 | 0.70 |
| 35 | 1.41 | I 58% | 0.78 | 1.04 | 0.45 | 0.76 |
| 36 | 1.42 | I 57% | 1.02 | 1.06 | 0.71 | 0.93 |
| 37 | 1.49 | I 63% | 0.93 | 1.18 | 0.75 | 0.95 |
| 38 | 1.55 | I 62% | 0.89 | 1.55 | 1.67 | 1.37 |
| 39 | 1.57 | I 70% | 1.12 | 0.97 | 1.54 | 1.21 |
| 40 | 1.60 | I 66% | 0.80 | 0.83 | 1.01 | 0.88 |
| 41 | 1.63 | I 65% | 0.78 | 1.03 | 0.95 | 0.92 |
| 42 | 1.65 | I 65% | 0.69 | 0.71 | 0.76 | 0.72 |
| 43 | 1.66 | I 67% | 0.51 | 0.31 | 0.57 | 0.46 |
| 44 | 1.68 | I 66% | 0.57 | 0.57 | 0.54 | 0.56 |
| 45 | 1.69 | I 72% | 0.95 | 0.69 | 0.88 | 0.84 |
| 46 | 1.72 | I 66% | 0.70 | 0.79 | 0.82 | 0.77 |
| 47 | 1.73 | I 65% | 0.58 | 0.66 | 0.65 | 0.63 |
| 48 | 1.78 | I 63% | 0.47 | 0.62 | 0.30 | 0.46 |
| 49 | 1.80 | I 66% | 0.53 | 0.61 | 0.87 | 0.67 |
| 50 | 1.82 | I 66% | 0.61 | 0.58 | 0.85 | 0.68 |
| 51 | 1.86 | I 66% | 0.64 | 1.25 | 0.64 | 0.84 |
| 52 | 1.92 | I 71% | 1.09 | 0.97 | 1.36 | 1.14 |
| 53 | 1.95 | I 69% | 1.24 | 1.24 | 1.24 | 1.24 |
| 54 | 1.98 | I 70% | 1.27 | 1.39 | 1.23 | 1.30 |
| 55 | 2.01 | I 74% | 1.02 | 1.67 | 2.04 | 1.57 |
| 56 | 2.48 | I 97% | 2.11 | 2.02 | 2.04 | 2.06 |
| 57 | 2.64 | I 87% | 1.63 | 1.55 | 1.20 | 1.46 |
| 58 | 2.70 | I 83% | 1.44 | 1.62 | 1.32 | 1.46 |
| 59 | 2.83 | I 74% | 1.45 | 1.00 | 1.59 | 1.34 |
| 60 | 2.91 | I 77% | 1.27 | 0.82 | 1.33 | 1.14 |
| 61 | 2.95 | I 68% | 1.37 | 1.26 | 1.12 | 1.25 |
| 62 | 2.99 | I 68% | 1.41 | 1.50 | 1.25 | 1.39 |
| 63 | 3.05 | I 75% | 1.17 | 1.35 | 1.41 | 1.31 |
| 64 | 3.10 | I 79% | 1.32 | 1.05 | 1.20 | 1.19 |
| 65 | 3.13 | I 77% | 1.18 | 1.48 | 1.18 | 1.28 |
| 66 | 3.17 | I 60% | 1.52 | 2.00 | 1.58 | 1.70 |
| 67 | 3.20 | I 55% | 1.36 | 2.32 | 1.60 | 1.76 |
| 68 | 3.26 | I 57% | 1.44 | 1.72 | 1.38 | 1.51 |
| 69 | 3.27 | I 64% | 1.37 | 1.21 | 1.45 | 1.34 |
| 70 | 3.27 | I 57% | 1.36 | 1.56 | 1.59 | 1.50 |
| 71 | 3.31 | I 67% | 1.24 | 1.54 | 1.32 | 1.37 |
| 72 | 3.32 | I 50% | 1.54 | 1.44 | 1.53 | 1.50 |
| 73 | 3.36 | I 52% | 1.47 | 1.47 | 1.40 | 1.44 |
| 74 | 3.37 | I 59% | 1.38 | 1.62 | 1.53 | 1.51 |
| 75 | 3.41 | I 58% | 1.51 | 1.33 | 1.58 | 1.48 |
| 76 | 3.44 | I 68% | 1.35 | 1.48 | 1.26 | 1.36 |
| 77 | 3.46 | I 62% | 1.13 | 2.09 | 1.93 | 1.72 |
| 78 | 3.50 | I 59% | 1.42 | 1.63 | 1.46 | 1.51 |
| 79 | 3.52 | I 63% | 1.37 | 1.61 | 1.26 | 1.41 |
| 80 | 3.55 | I 55% | 1.30 | 1.06 | 0.90 | 1.09 |
| 81 | 3.60 | I 62% | 1.44 | 1.11 | 1.34 | 1.30 |
| 82 | 3.61 | I 58% | 1.43 | 0.73 | 1.00 | 1.05 |
| 83 | 3.65 | I 58% | 1.30 | 0.90 | 0.70 | 0.97 |
| 84 | 3.68 | I 62% | 1.63 | 1.32 | 1.24 | 1.40 |
| 85 | 3.68 | I 58% | 1.43 | 1.19 | 0.70 | 1.11 |
| 86 | 3.71 | I 52% | 1.27 | 1.01 | 1.39 | 1.22 |
| 87 | 3.73 | I 59% | 1.36 | 1.23 | 0.78 | 1.12 |
| 88 | 3.75 | I 57% | 1.51 | 1.60 | 1.15 | 1.42 |
| 89 | 3.77 | I 62% | 1.49 | 1.42 | 1.17 | 1.36 |
| 90 | 3.84 | I 61% | 1.10 | 1.48 | 1.35 | 1.31 |
| 91 | 3.89 | I 62% | 0.82 | 1.21 | 1.17 | 1.07 |
| 92 | 3.90 | I 59% | 1.08 | 1.32 | 1.41 | 1.27 |
| 93 | 3.94 | I 74% | 0.97 | 1.14 | 1.12 | 1.08 |
| 94 | 3.97 | I 62% | 1.18 | 1.32 | 1.29 | 1.27 |
| 95 | 4.01 | I 64% | 0.87 | 1.16 | 1.14 | 1.06 |
| 96 | 4.02 | I 48% | 0.96 | 1.61 | 1.60 | 1.39 |
| 97 | 4.03 | I 61% | 1.17 | 1.17 | 1.17 | 1.17 |
| 98 | 4.08 | I 61% | 0.91 | 1.19 | 1.35 | 1.15 |
| 99 | 4.10 | I 61% | 0.97 | 1.18 | 1.18 | 1.11 |
| 100 | 4.19 | I 59% | 1.07 | 1.30 | 1.40 | 1.26 |
| 101 | 4.24 | Cu 52% | 1.30 | 1.13 | 1.40 | 1.28 |
| 102 | 4.25 | I 48% | 0.99 | 0.87 | 1.20 | 1.02 |
| 103 | 4.30 | I 42% | 0.95 | 0.75 | 0.86 | 0.85 |
| 104 | 4.32 | I 50% | 1.17 | 1.17 | 1.43 | 1.26 |
| 105 | 4.37 | Cu 58% | 1.01 | 0.83 | 1.34 | 1.06 |
| 106 | 4.49 | Cu 58% | 1.25 | 1.49 | 1.52 | 1.42 |
| 107 | 4.53 | Cu 55% | 1.10 | 1.69 | 1.43 | 1.41 |
| 108 | 4.99 | Zn 63% | 0.94 | 0.86 | 1.08 | 0.96 |
| 109 | 5.03 | Zn 60% | 0.72 | 0.77 | 0.75 | 0.75 |
| 110 | 5.10 | Zn 67% | 0.76 | 0.73 | 0.97 | 0.82 |
| 111 | 5.12 | Zn 66% | 0.65 | 0.70 | 0.93 | 0.76 |
| 112 | 5.15 | Zn 66% | 0.76 | 0.46 | 0.88 | 0.70 |
| 113 | 5.19 | Zn 66% | 0.73 | 0.53 | 0.87 | 0.71 |
| 114 | 5.26 | Zn 67% | 0.66 | 0.77 | 1.07 | 0.83 |
| 115 | 5.33 | Zn 58% | 0.71 | 0.91 | 1.20 | 0.94 |
| 116 | 5.34 | Zn 64% | 0.67 | 0.85 | 1.12 | 0.88 |
| 117 | 5.40 | Zn 66% | 0.49 | 0.82 | 1.09 | 0.80 |
| 118 | 5.43 | Zn 66% | 0.53 | 0.85 | 1.08 | 0.82 |
| 119 | 5.56 | Na 57% | 1.55 | 0.90 | 1.46 | 1.30 |
| 120 | 5.67 | Zn 52% | 1.15 | 1.38 | 0.73 | 1.09 |
| 121 | 5.76 | Zn 67% | 1.14 | 0.97 | 0.79 | 0.97 |
| 122 | 5.78 | Zn 41% | 1.12 | 1.61 | 0.76 | 1.16 |
| 123 | 5.85 | Zn 67% | 1.11 | 0.95 | 0.77 | 0.94 |
| 124 | 5.94 | Zn 66% | 1.10 | 0.96 | 0.69 | 0.91 |
| 125 | 6.01 | Zn 63% | 1.04 | 1.04 | 0.59 | 0.89 |
| 126 | 6.59 | Zn 68% | 0.39 | 0.94 | 1.08 | 0.80 |

Over the whole mesh, with the branches numbered by frequency at each wave vector:

| Branch | Range (THz) | Mean γ | Its standard deviation | Heat capacity at 300 K (k) | Mostly |
| --- | --- | --- | --- | --- | --- |
| 1 | 0.08 to 0.65 | 0.94 | 0.37 | 0.995 | I 68% |
| 2 | 0.12 to 0.72 | 0.87 | 0.39 | 0.999 | I 66% |
| 3 | 0.21 to 0.74 | 0.80 | 0.64 | 0.999 | I 64% |
| 4 | 0.50 to 0.76 | 0.78 | 0.43 | 0.999 | I 63% |
| 5 | 0.59 to 0.78 | 0.60 | 0.48 | 0.999 | I 61% |
| 6 | 0.66 to 0.80 | 0.50 | 0.37 | 0.999 | I 60% |
| 7 | 0.71 to 0.82 | 0.45 | 0.36 | 0.999 | I 59% |
| 8 | 0.74 to 0.85 | 0.52 | 0.31 | 0.999 | I 60% |
| 9 | 0.75 to 0.89 | 0.54 | 0.32 | 0.999 | I 60% |
| 10 | 0.77 to 0.92 | 0.64 | 0.34 | 0.998 | I 61% |
| 11 | 0.79 to 0.96 | 0.62 | 0.33 | 0.998 | I 62% |
| 12 | 0.82 to 0.98 | 0.67 | 0.36 | 0.998 | I 61% |
| 13 | 0.86 to 1.01 | 0.69 | 0.33 | 0.998 | I 61% |
| 14 | 0.89 to 1.02 | 0.68 | 0.29 | 0.998 | I 62% |
| 15 | 0.93 to 1.03 | 0.74 | 0.27 | 0.998 | I 62% |
| 16 | 0.96 to 1.05 | 0.74 | 0.26 | 0.998 | I 62% |
| 17 | 0.98 to 1.08 | 0.77 | 0.22 | 0.998 | I 62% |
| 18 | 1.01 to 1.08 | 0.72 | 0.24 | 0.998 | I 61% |
| 19 | 1.03 to 1.10 | 0.70 | 0.25 | 0.998 | I 61% |
| 20 | 1.05 to 1.12 | 0.73 | 0.24 | 0.997 | I 61% |
| 21 | 1.06 to 1.15 | 0.70 | 0.26 | 0.997 | I 60% |
| 22 | 1.07 to 1.17 | 0.69 | 0.21 | 0.997 | I 59% |
| 23 | 1.08 to 1.19 | 0.72 | 0.20 | 0.997 | I 58% |
| 24 | 1.10 to 1.19 | 0.76 | 0.18 | 0.997 | I 58% |
| 25 | 1.12 to 1.21 | 0.80 | 0.19 | 0.997 | I 58% |
| 26 | 1.13 to 1.23 | 0.83 | 0.20 | 0.997 | I 59% |
| 27 | 1.15 to 1.24 | 0.82 | 0.21 | 0.997 | I 59% |
| 28 | 1.16 to 1.27 | 0.90 | 0.25 | 0.997 | I 60% |
| 29 | 1.18 to 1.29 | 0.92 | 0.23 | 0.997 | I 60% |
| 30 | 1.20 to 1.31 | 0.85 | 0.18 | 0.997 | I 60% |
| 31 | 1.23 to 1.35 | 0.82 | 0.18 | 0.996 | I 60% |
| 32 | 1.28 to 1.39 | 0.81 | 0.18 | 0.996 | I 59% |
| 33 | 1.30 to 1.42 | 0.65 | 0.13 | 0.996 | I 58% |
| 34 | 1.34 to 1.43 | 0.62 | 0.13 | 0.996 | I 57% |
| 35 | 1.38 to 1.46 | 0.70 | 0.13 | 0.996 | I 60% |
| 36 | 1.42 to 1.49 | 0.96 | 0.14 | 0.996 | I 64% |
| 37 | 1.44 to 1.52 | 0.89 | 0.13 | 0.995 | I 65% |
| 38 | 1.47 to 1.58 | 0.97 | 0.14 | 0.995 | I 67% |
| 39 | 1.50 to 1.60 | 0.90 | 0.16 | 0.995 | I 67% |
| 40 | 1.55 to 1.62 | 0.86 | 0.15 | 0.995 | I 66% |
| 41 | 1.57 to 1.66 | 0.82 | 0.15 | 0.994 | I 66% |
| 42 | 1.60 to 1.67 | 0.77 | 0.14 | 0.994 | I 66% |
| 43 | 1.62 to 1.70 | 0.74 | 0.12 | 0.994 | I 66% |
| 44 | 1.64 to 1.72 | 0.74 | 0.13 | 0.994 | I 65% |
| 45 | 1.67 to 1.75 | 0.76 | 0.14 | 0.994 | I 66% |
| 46 | 1.68 to 1.77 | 0.76 | 0.13 | 0.994 | I 66% |
| 47 | 1.70 to 1.79 | 0.77 | 0.11 | 0.993 | I 65% |
| 48 | 1.73 to 1.81 | 0.75 | 0.13 | 0.993 | I 65% |
| 49 | 1.77 to 1.83 | 0.81 | 0.17 | 0.993 | I 66% |
| 50 | 1.80 to 1.85 | 0.80 | 0.12 | 0.993 | I 66% |
| 51 | 1.84 to 1.89 | 0.81 | 0.14 | 0.993 | I 66% |
| 52 | 1.86 to 1.92 | 0.87 | 0.15 | 0.992 | I 67% |
| 53 | 1.88 to 1.96 | 1.02 | 0.17 | 0.992 | I 68% |
| 54 | 1.92 to 2.01 | 1.16 | 0.18 | 0.992 | I 70% |
| 55 | 1.99 to 2.06 | 1.45 | 0.07 | 0.991 | I 71% |
| 56 | 2.48 to 2.60 | 1.71 | 0.16 | 0.986 | I 90% |
| 57 | 2.57 to 2.65 | 1.50 | 0.10 | 0.986 | I 87% |
| 58 | 2.61 to 2.83 | 1.41 | 0.06 | 0.985 | I 84% |
| 59 | 2.66 to 2.86 | 1.36 | 0.04 | 0.984 | I 81% |
| 60 | 2.70 to 2.93 | 1.30 | 0.07 | 0.983 | I 78% |
| 61 | 2.80 to 2.96 | 1.27 | 0.06 | 0.982 | I 75% |
| 62 | 2.89 to 3.01 | 1.25 | 0.08 | 0.982 | I 74% |
| 63 | 2.94 to 3.08 | 1.27 | 0.08 | 0.981 | I 75% |
| 64 | 2.99 to 3.12 | 1.36 | 0.09 | 0.980 | I 74% |
| 65 | 3.02 to 3.16 | 1.39 | 0.12 | 0.980 | I 72% |
| 66 | 3.06 to 3.19 | 1.45 | 0.13 | 0.979 | I 68% |
| 67 | 3.14 to 3.22 | 1.63 | 0.19 | 0.979 | I 60% |
| 68 | 3.18 to 3.26 | 1.59 | 0.17 | 0.978 | I 60% |
| 69 | 3.22 to 3.29 | 1.69 | 0.18 | 0.978 | I 58% |
| 70 | 3.23 to 3.31 | 1.62 | 0.14 | 0.978 | I 58% |
| 71 | 3.28 to 3.35 | 1.50 | 0.13 | 0.977 | I 59% |
| 72 | 3.32 to 3.38 | 1.55 | 0.08 | 0.977 | I 56% |
| 73 | 3.34 to 3.39 | 1.53 | 0.09 | 0.976 | I 56% |
| 74 | 3.37 to 3.42 | 1.48 | 0.10 | 0.976 | I 58% |
| 75 | 3.40 to 3.45 | 1.44 | 0.08 | 0.975 | I 57% |
| 76 | 3.43 to 3.48 | 1.39 | 0.09 | 0.975 | I 57% |
| 77 | 3.46 to 3.51 | 1.30 | 0.14 | 0.975 | I 59% |
| 78 | 3.49 to 3.53 | 1.23 | 0.13 | 0.974 | I 59% |
| 79 | 3.50 to 3.55 | 1.23 | 0.13 | 0.974 | I 60% |
| 80 | 3.53 to 3.57 | 1.15 | 0.09 | 0.973 | I 60% |
| 81 | 3.57 to 3.60 | 1.10 | 0.10 | 0.973 | I 59% |
| 82 | 3.60 to 3.64 | 1.10 | 0.11 | 0.973 | I 59% |
| 83 | 3.63 to 3.67 | 1.10 | 0.10 | 0.972 | I 59% |
| 84 | 3.65 to 3.69 | 1.19 | 0.07 | 0.972 | I 59% |
| 85 | 3.67 to 3.71 | 1.22 | 0.08 | 0.971 | I 60% |
| 86 | 3.70 to 3.72 | 1.24 | 0.06 | 0.971 | I 59% |
| 87 | 3.71 to 3.75 | 1.30 | 0.09 | 0.971 | I 61% |
| 88 | 3.74 to 3.78 | 1.28 | 0.06 | 0.970 | I 64% |
| 89 | 3.77 to 3.81 | 1.29 | 0.04 | 0.970 | I 64% |
| 90 | 3.83 to 3.88 | 1.30 | 0.04 | 0.969 | I 58% |
| 91 | 3.88 to 3.90 | 1.18 | 0.08 | 0.968 | I 66% |
| 92 | 3.90 to 3.93 | 1.19 | 0.07 | 0.968 | I 66% |
| 93 | 3.92 to 3.95 | 1.15 | 0.05 | 0.968 | I 66% |
| 94 | 3.94 to 3.98 | 1.24 | 0.04 | 0.967 | I 65% |
| 95 | 3.99 to 4.03 | 1.20 | 0.06 | 0.966 | I 60% |
| 96 | 4.02 to 4.09 | 1.24 | 0.05 | 0.966 | I 54% |
| 97 | 4.03 to 4.11 | 1.27 | 0.08 | 0.965 | I 56% |
| 98 | 4.07 to 4.13 | 1.20 | 0.05 | 0.965 | I 59% |
| 99 | 4.09 to 4.16 | 1.16 | 0.05 | 0.964 | I 58% |
| 100 | 4.16 to 4.19 | 1.14 | 0.05 | 0.964 | I 60% |
| 101 | 4.23 to 4.26 | 1.28 | 0.04 | 0.962 | Cu 50% |
| 102 | 4.25 to 4.29 | 1.22 | 0.05 | 0.962 | Cu 48% |
| 103 | 4.29 to 4.33 | 1.09 | 0.15 | 0.961 | I 46% |
| 104 | 4.32 to 4.35 | 0.93 | 0.16 | 0.961 | I 42% |
| 105 | 4.37 to 4.38 | 1.07 | 0.01 | 0.960 | Cu 57% |
| 106 | 4.49 to 4.50 | 1.41 | 0.01 | 0.958 | Cu 59% |
| 107 | 4.53 to 4.59 | 1.38 | 0.02 | 0.957 | Cu 55% |
| 108 | 4.98 to 5.01 | 0.80 | 0.06 | 0.948 | Zn 61% |
| 109 | 5.01 to 5.16 | 0.89 | 0.05 | 0.947 | Zn 61% |
| 110 | 5.10 to 5.20 | 0.79 | 0.02 | 0.945 | Zn 65% |
| 111 | 5.12 to 5.22 | 0.76 | 0.03 | 0.945 | Zn 65% |
| 112 | 5.14 to 5.26 | 0.76 | 0.04 | 0.944 | Zn 64% |
| 113 | 5.19 to 5.30 | 0.76 | 0.06 | 0.943 | Zn 64% |
| 114 | 5.26 to 5.34 | 0.82 | 0.03 | 0.942 | Zn 64% |
| 115 | 5.30 to 5.40 | 0.84 | 0.04 | 0.941 | Zn 64% |
| 116 | 5.34 to 5.44 | 0.85 | 0.05 | 0.940 | Zn 62% |
| 117 | 5.39 to 5.47 | 0.86 | 0.05 | 0.940 | Zn 62% |
| 118 | 5.42 to 5.50 | 0.85 | 0.04 | 0.939 | Zn 62% |
| 119 | 5.52 to 5.58 | 1.20 | 0.09 | 0.937 | Na 47% |
| 120 | 5.63 to 5.72 | 1.01 | 0.03 | 0.934 | Zn 65% |
| 121 | 5.71 to 5.76 | 1.06 | 0.06 | 0.933 | Zn 50% |
| 122 | 5.74 to 5.83 | 1.07 | 0.08 | 0.932 | Zn 51% |
| 123 | 5.76 to 5.85 | 0.95 | 0.07 | 0.931 | Zn 61% |
| 124 | 5.84 to 5.99 | 0.96 | 0.04 | 0.929 | Zn 63% |
| 125 | 5.89 to 6.13 | 0.90 | 0.03 | 0.927 | Zn 65% |
| 126 | 6.59 to 6.67 | 0.79 | 0.01 | 0.911 | Zn 68% |

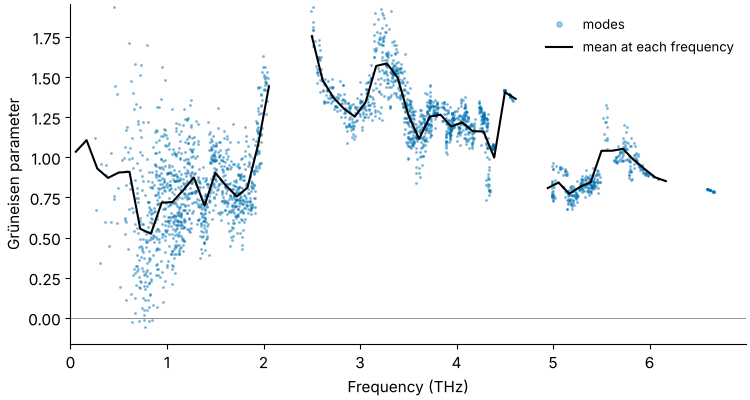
The volume Grüneisen parameters of 2,500 modes of S908 picked at random from the mesh, of which 8 lie outside the plot. A positive one softens as the crystal swells. Modes with a negative one hold 0.3% of the heat capacity at 300 K.

#### Expansion to first order

Warming at a fixed cell builds up a thermal pressure, positive in compression, whose slope with temperature is Σ c·γᵢ/V over the modes, where c is a mode's heat capacity. Letting the cell yield turns that into α = S·Σ c·γ/V. At 300 K, Cv = 2.9325 k per atom and V = 32.586 Å³ per atom, so Cv/V = 1.2425 MPa/K.

| Direction | γ, weighted by heat capacity | Thermal pressure's slope (MPa/K) | α (10⁻⁶/K) |
| --- | --- | --- | --- |
| xx | 0.979 | 1.216 | 22.26 |
| yy | 1.055 | 1.310 | 22.73 |
| zz | 1.007 | 1.251 | 14.81 |
| yz | −0.091 | −0.113 | −23.01 |
| xz | −0.027 | −0.033 | −0.53 |
| xy | −0.027 | −0.033 | −2.47 |

The first three add up to a volume coefficient of 59.8×10⁻⁶/K, and the shears are engineering strains. The tensor's principal values are 6.5, 22.2, 31.0×10⁻⁶/K. Zero-point motion alone swells the static cell by 0.45% in volume. The heat capacity at constant pressure adds T·V·α·C·α, which is 0.0553 k per atom at 300 K.

| T (K) | γ = αBV/Cv | α along a (10⁻⁶/K) | along b | along c | α volume | Volume over the static one (%) | Cp (J/(K mol of atoms)) |
| --- | --- | --- | --- | --- | --- | --- | --- |
| 30 | 0.863 | 8.30 | 8.15 | 3.14 | 18.71 | 0.470 | 9.024 |
| 40 | 0.920 | 11.15 | 11.11 | 5.15 | 26.29 | 0.492 | 11.907 |
| 50 | 0.955 | 13.50 | 13.62 | 7.02 | 32.87 | 0.522 | 14.339 |
| 75 | 0.994 | 17.31 | 17.83 | 10.46 | 44.13 | 0.620 | 18.532 |
| 100 | 1.007 | 19.29 | 20.07 | 12.43 | 50.26 | 0.738 | 20.867 |
| 125 | 1.013 | 20.38 | 21.33 | 13.56 | 53.73 | 0.869 | 22.221 |
| 150 | 1.016 | 21.03 | 22.09 | 14.25 | 55.82 | 1.006 | 23.062 |
| 200 | 1.019 | 21.73 | 22.90 | 15.00 | 58.08 | 1.291 | 24.010 |
| 250 | 1.020 | 22.07 | 23.30 | 15.37 | 59.18 | 1.585 | 24.520 |
| 300 | 1.020 | 22.26 | 23.53 | 15.58 | 59.80 | 1.882 | 24.842 |
| 350 | 1.021 | 22.38 | 23.66 | 15.70 | 60.18 | 2.182 | 25.071 |
| 400 | 1.021 | 22.46 | 23.75 | 15.79 | 60.43 | 2.484 | 25.249 |
| 450 | 1.021 | 22.51 | 23.81 | 15.84 | 60.60 | 2.787 | 25.397 |
| 500 | 1.021 | 22.55 | 23.86 | 15.89 | 60.73 | 3.090 | 25.527 |
| 600 | 1.021 | 22.60 | 23.92 | 15.94 | 60.89 | 3.698 | 25.752 |
| 700 | 1.022 | 22.63 | 23.95 | 15.97 | 60.99 | 4.307 | 25.952 |
| 800 | 1.022 | 22.64 | 23.98 | 16.00 | 61.05 | 4.918 | 26.138 |
| 900 | 1.022 | 22.66 | 23.99 | 16.01 | 61.10 | 5.528 | 26.316 |

Under 30 K the mesh is too coarse for the few modes that count. By 1000 K the strain from warming has passed 1.7% in the mean or 3% in one direction, and a theory of first order gives no value.

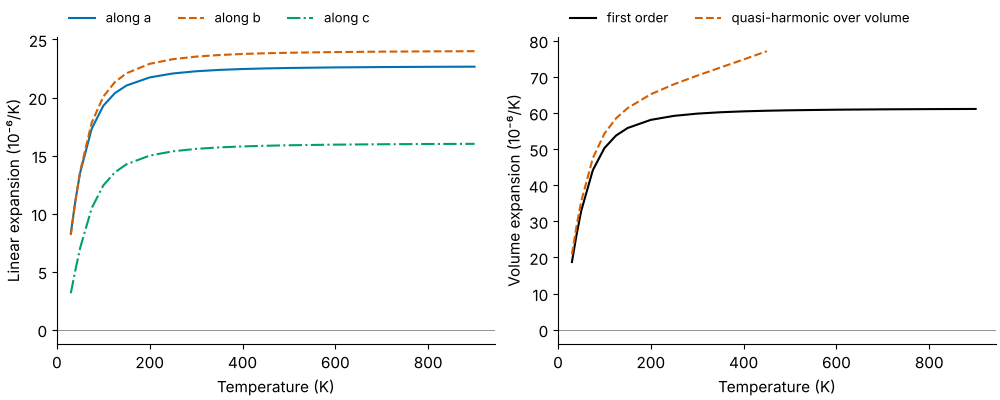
The coefficients of thermal expansion of S908, along the conventional cell's axes to first order (left) and of its volume (right). The first-order curves end before the strain from warming passes 1.7% in the mean or 3% in one direction. The quasi-harmonic curve ends where its least free energy leaves the volumes in the fit, or at 1,000 K.

#### The quasi-harmonic approximation over volume

At each of these volumes the cell's shape and the atoms were relaxed in the static potential, and the phonons were calculated again. Energies are in meV per atom, the static one being measured from the static minimum.

| Change (%) | Volume (Å³/atom) | Static energy | Static pressure (GPa) | Lowest mode (THz) | Mean (THz) | Phonons' free energy at 0 K | 300 K | 600 K | 900 K | In the fit |
| --- | --- | --- | --- | --- | --- | --- | --- | --- | --- | --- |
| −3.5 | 31.446 | 2.89 | 0.850 | 0.08 | 2.985 | 18.51 | −71.65 | −252.26 | −473.13 | yes |
| −2.0 | 31.934 | 0.91 | 0.458 | 0.08 | 2.933 | 18.19 | −72.93 | −254.76 | −476.86 | yes |
| −1.0 | 32.260 | 0.22 | 0.220 | 0.08 | 2.900 | 17.99 | −73.75 | −256.38 | −479.29 | yes |
| 0.0 | 32.586 | 0.00 | 0.000 | 0.08 | 2.869 | 17.79 | −74.57 | −257.98 | −481.68 | yes |
| 1.0 | 32.912 | 0.21 | −0.204 | 0.08 | 2.838 | 17.60 | −75.38 | −259.58 | −484.08 | yes |
| 2.0 | 33.238 | 0.82 | −0.392 | 0.08 | 2.808 | 17.42 | −76.19 | −261.17 | −486.44 | yes |
| 3.5 | 33.727 | 2.41 | −0.647 | 0.07 | 2.765 | 17.16 | −77.47 | −263.69 | −490.22 | yes |
| 5.0 | 34.215 | 0.89 | −0.810 | 0.08 | 2.762 | 17.13 | −77.23 | −263.21 | −489.48 | no |
| 7.0 | 34.867 | 4.79 | −1.097 | 0.08 | 2.711 | 16.82 | −78.59 | −265.88 | −493.49 | no |
| 9.5 | 35.682 | 11.15 | −1.395 | 0.07 | 2.651 | 16.45 | −80.23 | −269.11 | −498.31 | no |

Modes that are imaginary or under 0.1 THz are left out of the sums, and take their entropy with them. So the fit uses the longest run of volumes round the static one in which a real lowest mode keeps a third of its frequency, the share that is left out changes by under 0.05%, the cell relaxed, and the results lie on smooth curves.

The static energy is fitted by a third-order Birch–Murnaghan curve, which gives the calculated pressures within 0.01 GPa, and the phonons' free energy by a parabola, which misses it at 300 K by at most 0.030 meV per atom. Their sum F is least at the equilibrium volume. There B = V·∂²F/∂V², α = (∂s/∂V)/B with s the entropy, and Cp = Cv + T·V·B·α².

| T (K) | Volume (Å³/atom) | B (GPa) | α volume (10⁻⁶/K) | The same to first order | Cp (J/(K mol of atoms)) |
| --- | --- | --- | --- | --- | --- |
| 0 | 32.7332 | 20.9 | 0.0 | 0.0 | 0.000 |
| 50 | 32.7600 | 20.6 | 35.5 | 32.9 | 14.407 |
| 75 | 32.7948 | 20.4 | 47.5 | 44.1 | 18.601 |
| 100 | 32.8364 | 20.2 | 54.3 | 50.3 | 20.932 |
| 125 | 32.8832 | 20.0 | 58.5 | 53.7 | 22.284 |
| 150 | 32.9322 | 19.8 | 61.3 | 55.8 | 23.125 |
| 200 | 33.0372 | 19.3 | 65.2 | 58.1 | 24.081 |
| 250 | 33.1472 | 18.9 | 67.9 | 59.2 | 24.607 |
| 300 | 33.2618 | 18.4 | 70.3 | 59.8 | 24.952 |
| 350 | 33.3810 | 17.9 | 72.6 | 60.2 | 25.213 |
| 400 | 33.5042 | 17.5 | 74.8 | 60.4 | 25.430 |
| 450 | 33.6319 | 17.0 | 77.1 | 60.6 | 25.626 |

By 500 K the least free energy has left the volumes in the fit, and no value is given.

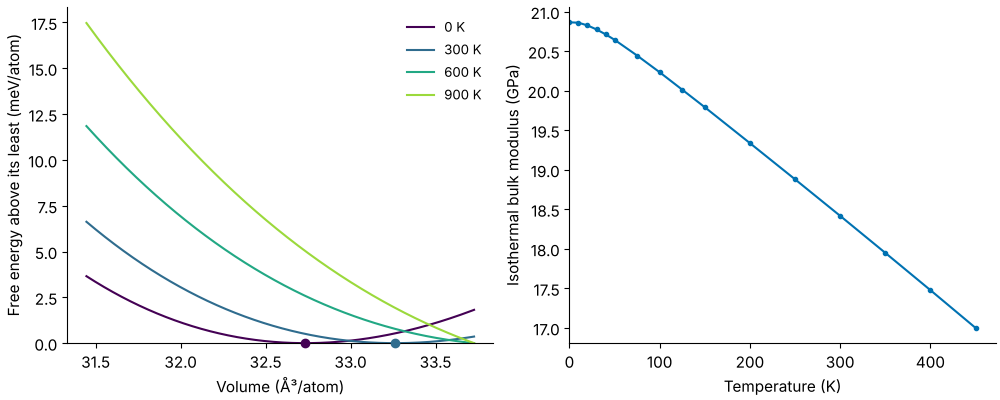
The fitted quasi-harmonic free energy of S908 against volume, each curve measured from its own lowest value, with a dot on each minimum that lies inside the range (left). The bulk modulus is the curvature at the minimum (right).

#### Error bars

The first-order calculation was repeated with a supercell of 126 atoms, a mesh of 8×6×4 and strains of ±1.0%. Its lowest mode is 0.12 THz. At 300 K the two runs give the following.

| Run | α along a (10⁻⁶/K) | along b | along c | α volume | γ = αBV/Cv | Static B (GPa) | Cp (J/(K mol of atoms)) | Entropy (J/(K mol of atoms)) |
| --- | --- | --- | --- | --- | --- | --- | --- | --- |
| Main | 22.26 | 23.53 | 15.58 | 59.80 | 1.02 | 21.20 | 24.84 | 49.50 |
| Repeated | 22.45 | 23.80 | 15.35 | 59.84 | 1.02 | 21.21 | 24.84 | 49.54 |

The fit over volume was repeated without an outer volume.

| Fit | B (GPa) | α volume (10⁻⁶/K) |
| --- | --- | --- |
| All volumes | 18.42 | 70.32 |
| Without the smallest | 18.02 | 72.46 |

The potential was tested against r²SCAN+rVV10 in a cell of 42 atoms of S908, at rest and with every atom moved at random by about 0.06 Å along each axis, one way and then the opposite way. The part of the forces that changes sign is harmonic, and the part that keeps its sign is anharmonic.

| Part | DFT's rms force (eV/Å) | The potential's over DFT's, by least squares | Rms miss |
| --- | --- | --- | --- |
| Harmonic | 0.2973 | 1.03 | 5% |
| Anharmonic | 0.0718 | 1.04 | 5% |

Scaling each set of constants to match DFT gives a further row. The expansion goes as the cubic constants over the square of the harmonic ones, γ as their plain ratio, B as the harmonic ones, and the entropy as −1.5R times their logarithm.

| Value | Source | Arithmetic | Change |
| --- | --- | --- | --- |
| Volume expansion, first order (10⁻⁶/K) | supercell, mesh and strain | 59.84 − 59.80 | 0.04 |
| Volume expansion, first order (10⁻⁶/K) | the two theories | 70.32 − 59.80 | 10.52 |
| Volume expansion, first order (10⁻⁶/K) | the potential against DFT | 59.80 × (1.03²/1.04 − 1) | 1.20 |
| Volume expansion, quasi-harmonic over volume (10⁻⁶/K) | the two theories | 59.80 − 70.32 | −10.52 |
| Volume expansion, quasi-harmonic over volume (10⁻⁶/K) | the fit's range | 72.46 − 70.32 | 2.14 |
| Volume expansion, quasi-harmonic over volume (10⁻⁶/K) | the potential against DFT | 70.32 × (1.03²/1.04 − 1) | 1.41 |
| Grüneisen parameter, αBV/Cv | supercell, mesh and strain | 1.02 − 1.02 | 0.00 |
| Grüneisen parameter, αBV/Cv | the two theories | 10.52 × 0.0171, which is BV/Cv in 10⁶ K | 0.18 |
| Grüneisen parameter, αBV/Cv | the potential against DFT | 1.02 × (1.03/1.04 − 1) | −0.01 |
| Cp (J/(K mol of atoms)) | supercell, mesh and strain | 24.84 − 24.84 | 0.00 |
| Cp (J/(K mol of atoms)) | the expansion's bar | 2 × 10.59/59.80 × 0.46, which is Cp − Cv | 0.16 |
| Vibrational entropy (J/(K mol of atoms)) | supercell, mesh and strain | 49.54 − 49.50 | 0.04 |
| Vibrational entropy (J/(K mol of atoms)) | the potential against DFT | 1.5R × ln 1.03 | 0.37 |
| Static bulk modulus (GPa) | supercell, mesh and strain | 21.21 − 21.20 | 0.01 |
| Static bulk modulus (GPa) | the potential against DFT | 21.20 × (1/1.03 − 1) | −0.62 |
| Bulk modulus, quasi-harmonic over volume (GPa) | the fit's range | 18.02 − 18.42 | −0.40 |
| Bulk modulus, quasi-harmonic over volume (GPa) | the potential against DFT | 18.42 × (1/1.03 − 1) | −0.54 |

A value's bar is the root of the sum of the squares of its changes, and at least one in the last place that is printed.

### The polymorph's values

| At 300 K | Value | Error bar | The bar covers |
| --- | --- | --- | --- |
| Volume expansion, first order (10⁻⁶/K) | 59.8 | ±10.6 | supercell, mesh and strain; the two theories; the potential against DFT |
| Volume expansion, quasi-harmonic over volume (10⁻⁶/K) | 70.3 | ±10.8 | the two theories; the fit's range; the potential against DFT |
| Grüneisen parameter, αBV/Cv | 1.02 | ±0.18 | supercell, mesh and strain; the two theories; the potential against DFT |
| Cp (J/(K mol of atoms)) | 24.84 | ±0.16 | supercell, mesh and strain; the expansion's bar |
| Vibrational entropy (J/(K mol of atoms)) | 49.50 | ±0.37 | supercell, mesh and strain; the potential against DFT |
| Static bulk modulus (GPa) | 21.2 | ±0.6 | supercell, mesh and strain; the potential against DFT |
| Bulk modulus, quasi-harmonic over volume (GPa) | 18.4 | ±0.7 | the fit's range; the potential against DFT |
| Cp (J/(g K)) | 0.238 | ±0.002 | supercell, mesh and strain; the expansion's bar |
| Debye temperature of the hot limit, from the mean square frequency (K) | 204 | not calculated | nothing |

The linear expansion of S908 at 300 K, to first order and in 10⁻⁶/K, is:

| Run | Along a | Along b | Along c | Least principal value | Middle | Greatest |
| --- | --- | --- | --- | --- | --- | --- |
| Main | 22.3 | 23.5 | 15.6 | 6.5 | 22.2 | 31.0 |
| Repeated with other settings | 22.5 | 23.8 | 15.4 | 6.1 | 22.4 | 31.3 |

As a test, six supercells were drawn from the harmonic phonons' own distribution of displacements, with zero-point motion. This is the rms force that the harmonic constants miss in them, as a share of the whole, at the first of 100, 300 and 600 K where it passes 40%. A large share need not shift an element's mean frequency much.

| T (K) | All atoms of S908 | Na | Cu | Zn | Ag | I |
| --- | --- | --- | --- | --- | --- | --- |
| 300 | 39% | 51% | 54% | 31% | 47% | 36% |
| 600 | 52% | 77% | 65% | 41% | 62% | 49% |

No bar covers anharmonicity beyond the quasi-harmonic level or the functional's error. The test against DFT enters only as overall ratios of the forces in a fixed cell, and strains nothing, so the potential's error can be far over these bars, most of all in the bulk modulus. In S908 52% of the rms force at 600 K isn't harmonic, so its values at that temperature and above are rough. For Cu in S908 54% of the rms force isn't harmonic at 300 K, so that element's motion is rough from there. No separate long-range electric term is added to the phonons, so the splitting of longitudinal from transverse optical modes is missing at Γ and rough near it. Values above room temperature assume that the phase survives.

The route over volume fits a parabola to the phonons' free energy and entropy. On the same volumes, other polynomials give:

| T (K) | Fit | Volume expansion (10⁻⁶/K) | Bulk modulus (GPa) |
| --- | --- | --- | --- |
| 300 | Parabola, as above | 70.3 | 18.4 |
| 300 | Cubic | 75.3 | 17.3 |
| 300 | Quartic | 76.4 | 16.9 |
| 400 | Parabola, as above | 74.8 | 17.5 |
| 400 | Cubic | 88.1 | 15.3 |
| 400 | Quartic | 101.1 | 13.5 |

So these quasi-harmonic values hang on the fit's order, which no bar covers. The higher orders also follow the noise more, so they don't replace the parabola's.

## Thermal conductivity of the lattice of polymorph S908

The phonons here are calculated in the learned interatomic potential that was used for the structure search.

Phonons carry heat in two ways. Each mode travels as a particle until it is scattered, which gives κ = Σ c·v·v·τ/V from its heat capacity c, group velocity v and lifetime τ. Where branches lie closer together than their widths, heat also passes between them like a wave. That second part, the coherence, comes from the terms of the Green–Kubo formula that join two different branches at one wave vector, each weighted by a Lorentzian of their difference in frequency with the sum of their widths. It is negligible in simple crystals, but its share grows with temperature, and it can dominate in large or soft cells. Both need the modes' widths, and so the cubic part of the energy.

### Polymorph S908

The structure (42 atoms in the primitive cell) is at rest in the potential, and its harmonic constants come from a supercell of 210 atoms.

#### How anharmonic it is

Six supercells were drawn at each temperature from the harmonic phonons' own distribution of displacements, with zero-point motion and without modes under 0.3 THz. The measure is the rms of the force that the harmonic constants miss, over the rms of the whole force. Perturbation theory is taken here to be rough where that passes 0.4.

| T (K) | All atoms | Na | Cu | Zn | Ag | I |
| --- | --- | --- | --- | --- | --- | --- |
| 100 | 0.245 | 0.312 | 0.322 | 0.202 | 0.337 | 0.227 |
| 300 | 0.393 | 0.513 | 0.543 | 0.309 | 0.472 | 0.362 |
| 600 | 0.523 | 0.767 | 0.646 | 0.407 | 0.620 | 0.485 |

#### Third-order force constants

Each atom of the primitive cell was moved by ±0.03 Å along each axis, together with each atom within 7.04 Å of it, in a supercell of 126 atoms. That took 62,136 supercells. From the force F on a third atom, Φ = −[F(+,+) − F(+,−) − F(−,+) + F(−,−)]/(4h²), where h is the step. The constants were kept for the 34,812 ordered sets of three atoms, the first in the primitive cell, that all lie within that range of one another. They should not depend on the order of the three, and averaging over the orders changed them by 0.64%. They should also sum to zero over any one atom, since moving the whole crystal costs nothing. The cut-off breaks that rule slightly, and restoring it changed them by 0.59%.

#### Widths

A mode decays into two others, or merges with one, at a rate given by the golden rule, and its width is that rate over 2π. The sum runs over a mesh of 90 wave vectors, of which 46 are distinct, with tetrahedra for the conservation of energy. Natural isotopes add a width that doesn't depend on temperature. Widths here are full widths in THz, and a lifetime is τ = 1/(2π × width). These are the optical modes at Γ. The rule fails for a mode that is wider than its frequency, and overstates the isotopes' width in a flat branch. No separate long-range electric term is added to the phonons, so the splitting of longitudinal from transverse optical modes is missing at Γ and rough near it.

| Mode | THz | Width at 100 K | 300 K | 600 K | From isotopes | Lifetime at 300 K (ps) |
| --- | --- | --- | --- | --- | --- | --- |
| 4 | 0.64 | 0.0177 | 0.0565 | 0.1136 | 0.0000 | 2.82 |
| 5 | 0.69 | 0.0044 | 0.0146 | 0.0296 | 0.0000 | 10.9 |
| 6 | 0.71 | 0.0045 | 0.0149 | 0.0302 | 0.0000 | 10.6 |
| 7 | 0.73 | 0.0050 | 0.0166 | 0.0335 | 0.0000 | 9.58 |
| 8 | 0.75 | 0.0042 | 0.0139 | 0.0282 | 0.0000 | 11.4 |
| 9 | 0.76 | 0.0048 | 0.0165 | 0.0335 | 0.0000 | 9.63 |
| 10 | 0.78 | 0.0061 | 0.0200 | 0.0403 | 0.0000 | 7.96 |
| 11 | 0.80 | 0.0068 | 0.0222 | 0.0449 | 0.0000 | 7.15 |
| 12 | 0.82 | 0.0060 | 0.0204 | 0.0413 | 0.0000 | 7.80 |
| 13 | 0.86 | 0.0042 | 0.0142 | 0.0287 | 0.0000 | 11.2 |
| 14 | 0.91 | 0.0057 | 0.0190 | 0.0385 | 0.0000 | 8.35 |
| 15 | 0.93 | 0.0048 | 0.0156 | 0.0314 | 0.0000 | 10.2 |
| 16 | 0.98 | 0.0072 | 0.0237 | 0.0479 | 0.0000 | 6.70 |
| 17 | 1.00 | 0.0091 | 0.0307 | 0.0621 | 0.0001 | 5.18 |
| 18 | 1.02 | 0.0116 | 0.0375 | 0.0755 | 0.0000 | 4.24 |
| 19 | 1.06 | 0.0083 | 0.0270 | 0.0544 | 0.0001 | 5.89 |
| 20 | 1.08 | 0.0070 | 0.0234 | 0.0472 | 0.0001 | 6.79 |
| 21 | 1.09 | 0.0049 | 0.0162 | 0.0327 | 0.0001 | 9.80 |
| 22 | 1.10 | 0.0049 | 0.0160 | 0.0323 | 0.0001 | 9.91 |
| 23 | 1.11 | 0.0078 | 0.0255 | 0.0515 | 0.0001 | 6.21 |
| 24 | 1.12 | 0.0063 | 0.0210 | 0.0425 | 0.0001 | 7.55 |
| 25 | 1.13 | 0.0058 | 0.0186 | 0.0375 | 0.0001 | 8.50 |
| 26 | 1.15 | 0.0060 | 0.0196 | 0.0395 | 0.0001 | 8.10 |
| 27 | 1.16 | 0.0058 | 0.0191 | 0.0386 | 0.0001 | 8.28 |
| 28 | 1.19 | 0.0085 | 0.0275 | 0.0554 | 0.0001 | 5.78 |
| 29 | 1.21 | 0.0046 | 0.0151 | 0.0305 | 0.0001 | 10.5 |
| 30 | 1.24 | 0.0074 | 0.0242 | 0.0488 | 0.0001 | 6.55 |
| 31 | 1.28 | 0.0105 | 0.0333 | 0.0670 | 0.0000 | 4.77 |
| 32 | 1.33 | 0.0179 | 0.0577 | 0.1163 | 0.0001 | 2.75 |
| 33 | 1.33 | 0.0064 | 0.0205 | 0.0413 | 0.0001 | 7.73 |
| 34 | 1.35 | 0.0083 | 0.0268 | 0.0541 | 0.0001 | 5.91 |
| 35 | 1.41 | 0.0102 | 0.0325 | 0.0655 | 0.0001 | 4.88 |
| 36 | 1.42 | 0.0114 | 0.0367 | 0.0740 | 0.0001 | 4.33 |
| 37 | 1.49 | 0.0141 | 0.0455 | 0.0916 | 0.0001 | 3.49 |
| 38 | 1.55 | 0.0196 | 0.0615 | 0.1235 | 0.0002 | 2.58 |
| 39 | 1.57 | 0.0122 | 0.0391 | 0.0787 | 0.0003 | 4.04 |
| 40 | 1.60 | 0.0123 | 0.0390 | 0.0785 | 0.0002 | 4.06 |
| 41 | 1.63 | 0.0268 | 0.0886 | 0.1791 | 0.0002 | 1.79 |
| 42 | 1.65 | 0.0142 | 0.0474 | 0.0959 | 0.0003 | 3.34 |
| 43 | 1.66 | 0.0123 | 0.0400 | 0.0807 | 0.0003 | 3.95 |
| 44 | 1.68 | 0.0150 | 0.0486 | 0.0980 | 0.0003 | 3.25 |
| 45 | 1.69 | 0.0189 | 0.0584 | 0.1172 | 0.0002 | 2.71 |
| 46 | 1.72 | 0.0134 | 0.0427 | 0.0858 | 0.0002 | 3.72 |
| 47 | 1.73 | 0.0147 | 0.0467 | 0.0939 | 0.0005 | 3.37 |
| 48 | 1.78 | 0.0158 | 0.0503 | 0.1013 | 0.0004 | 3.14 |
| 49 | 1.80 | 0.0195 | 0.0619 | 0.1245 | 0.0003 | 2.56 |
| 50 | 1.82 | 0.0157 | 0.0494 | 0.0993 | 0.0003 | 3.20 |
| 51 | 1.86 | 0.0183 | 0.0577 | 0.1160 | 0.0002 | 2.75 |
| 52 | 1.92 | 0.0225 | 0.0715 | 0.1438 | 0.0002 | 2.22 |
| 53 | 1.95 | 0.0252 | 0.0790 | 0.1588 | 0.0002 | 2.01 |
| 54 | 1.98 | 0.0338 | 0.1056 | 0.2121 | 0.0001 | 1.50 |
| 55 | 2.01 | 0.0439 | 0.1374 | 0.2760 | 0.0003 | 1.16 |
| 56 | 2.48 | 0.0710 | 0.2177 | 0.4365 | 0.0000 | 0.731 |
| 57 | 2.64 | 0.0473 | 0.1476 | 0.2963 | 0.0000 | 1.08 |
| 58 | 2.70 | 0.0764 | 0.2365 | 0.4745 | 0.0000 | 0.673 |
| 59 | 2.83 | 0.0555 | 0.1725 | 0.3462 | 0.0001 | 0.922 |
| 60 | 2.91 | 0.0530 | 0.1645 | 0.3302 | 0.0000 | 0.967 |
| 61 | 2.95 | 0.0646 | 0.2001 | 0.4014 | 0.0001 | 0.795 |
| 62 | 2.99 | 0.0774 | 0.2414 | 0.4846 | 0.0004 | 0.658 |
| 63 | 3.05 | 0.0591 | 0.1825 | 0.3662 | 0.0001 | 0.871 |
| 64 | 3.10 | 0.0385 | 0.1187 | 0.2380 | 0.0002 | 1.34 |
| 65 | 3.13 | 0.0363 | 0.1121 | 0.2248 | 0.0001 | 1.42 |
| 66 | 3.17 | 0.0959 | 0.2957 | 0.5932 | 0.0003 | 0.538 |
| 67 | 3.20 | 0.0660 | 0.2019 | 0.4047 | 0.0003 | 0.787 |
| 68 | 3.26 | 0.0629 | 0.1928 | 0.3864 | 0.0005 | 0.824 |
| 69 | 3.27 | 0.0468 | 0.1427 | 0.2860 | 0.0003 | 1.11 |
| 70 | 3.27 | 0.0440 | 0.1345 | 0.2695 | 0.0004 | 1.18 |
| 71 | 3.31 | 0.0336 | 0.1025 | 0.2054 | 0.0004 | 1.55 |
| 72 | 3.32 | 0.0383 | 0.1168 | 0.2341 | 0.0002 | 1.36 |
| 73 | 3.36 | 0.0428 | 0.1307 | 0.2619 | 0.0008 | 1.21 |
| 74 | 3.37 | 0.0392 | 0.1186 | 0.2375 | 0.0005 | 1.34 |
| 75 | 3.41 | 0.0269 | 0.0809 | 0.1618 | 0.0004 | 1.96 |
| 76 | 3.44 | 0.0225 | 0.0685 | 0.1371 | 0.0004 | 2.31 |
| 77 | 3.46 | 0.1034 | 0.3166 | 0.6347 | 0.0002 | 0.502 |
| 78 | 3.50 | 0.0613 | 0.1846 | 0.3695 | 0.0007 | 0.859 |
| 79 | 3.52 | 0.0385 | 0.1151 | 0.2301 | 0.0006 | 1.38 |
| 80 | 3.55 | 0.0499 | 0.1510 | 0.3022 | 0.0044 | 1.02 |
| 81 | 3.60 | 0.0322 | 0.0967 | 0.1934 | 0.0003 | 1.64 |
| 82 | 3.61 | 0.0333 | 0.0998 | 0.1996 | 0.0013 | 1.58 |
| 83 | 3.65 | 0.0405 | 0.1207 | 0.2412 | 0.0035 | 1.28 |
| 84 | 3.68 | 0.0400 | 0.1181 | 0.2359 | 0.0006 | 1.34 |
| 85 | 3.68 | 0.0332 | 0.0981 | 0.1960 | 0.0028 | 1.58 |
| 86 | 3.71 | 0.0550 | 0.1665 | 0.3334 | 0.0190 | 0.858 |
| 87 | 3.73 | 0.0384 | 0.1132 | 0.2261 | 0.0022 | 1.38 |
| 88 | 3.75 | 0.0435 | 0.1274 | 0.2542 | 0.0006 | 1.24 |
| 89 | 3.77 | 0.0628 | 0.1837 | 0.3665 | 0.0014 | 0.860 |
| 90 | 3.84 | 0.0525 | 0.1529 | 0.3050 | 0.0069 | 0.996 |
| 91 | 3.89 | 0.0488 | 0.1433 | 0.2861 | 0.0018 | 1.10 |
| 92 | 3.90 | 0.0473 | 0.1379 | 0.2751 | 0.0007 | 1.15 |
| 93 | 3.94 | 0.0425 | 0.1244 | 0.2483 | 0.0018 | 1.26 |
| 94 | 3.97 | 0.0408 | 0.1190 | 0.2374 | 0.0020 | 1.31 |
| 95 | 4.01 | 0.0550 | 0.1611 | 0.3214 | 0.0030 | 0.970 |
| 96 | 4.02 | 0.0484 | 0.1401 | 0.2793 | 0.0044 | 1.10 |
| 97 | 4.03 | 0.0404 | 0.1180 | 0.2355 | 0.0027 | 1.32 |
| 98 | 4.08 | 0.0776 | 0.2260 | 0.4508 | 0.0028 | 0.696 |
| 99 | 4.10 | 0.1061 | 0.3088 | 0.6158 | 0.0024 | 0.511 |
| 100 | 4.19 | 0.0530 | 0.1547 | 0.3087 | 0.0000 | 1.03 |
| 101 | 4.24 | 0.0658 | 0.1896 | 0.3777 | 0.0311 | 0.721 |
| 102 | 4.25 | 0.0755 | 0.2204 | 0.4396 | 0.0177 | 0.669 |
| 103 | 4.30 | 0.0643 | 0.1916 | 0.3830 | 0.0373 | 0.695 |
| 104 | 4.32 | 0.0655 | 0.1885 | 0.3754 | 0.0329 | 0.719 |
| 105 | 4.37 | 0.0848 | 0.2418 | 0.4812 | 0.2238 | 0.342 |
| 106 | 4.49 | 0.1128 | 0.3225 | 0.6420 | 0.0405 | 0.438 |
| 107 | 4.53 | 0.1610 | 0.4661 | 0.9292 | 0.0058 | 0.337 |
| 108 | 4.99 | 0.0546 | 0.1663 | 0.3332 | 0.0622 | 0.697 |
| 109 | 5.03 | 0.1211 | 0.3798 | 0.7637 | 0.0421 | 0.377 |
| 110 | 5.10 | 0.0262 | 0.0764 | 0.1525 | 0.0020 | 2.03 |
| 111 | 5.12 | 0.0297 | 0.0872 | 0.1741 | 0.0504 | 1.16 |
| 112 | 5.15 | 0.0314 | 0.0936 | 0.1871 | 0.0765 | 0.935 |
| 113 | 5.19 | 0.0276 | 0.0810 | 0.1618 | 0.0622 | 1.11 |
| 114 | 5.26 | 0.0212 | 0.0612 | 0.1219 | 0.0052 | 2.40 |
| 115 | 5.33 | 0.0367 | 0.1030 | 0.2047 | 0.0350 | 1.15 |
| 116 | 5.34 | 0.0236 | 0.0662 | 0.1315 | 0.0542 | 1.32 |
| 117 | 5.40 | 0.0179 | 0.0499 | 0.0990 | 0.0837 | 1.19 |
| 118 | 5.43 | 0.0151 | 0.0424 | 0.0842 | 0.1068 | 1.07 |
| 119 | 5.56 | 0.0894 | 0.2487 | 0.4937 | 0.0013 | 0.637 |
| 120 | 5.67 | 0.0191 | 0.0533 | 0.1058 | 0.0494 | 1.55 |
| 121 | 5.76 | 0.0222 | 0.0617 | 0.1225 | 0.0312 | 1.71 |
| 122 | 5.78 | 0.0384 | 0.1066 | 0.2115 | 0.0480 | 1.03 |
| 123 | 5.85 | 0.0284 | 0.0795 | 0.1579 | 0.0140 | 1.70 |
| 124 | 5.94 | 0.0452 | 0.1263 | 0.2507 | 0.0393 | 0.961 |
| 125 | 6.01 | 0.0458 | 0.1273 | 0.2526 | 0.0261 | 1.04 |
| 126 | 6.59 | 0.1066 | 0.2859 | 0.5649 | 0.3469 | 0.252 |

Over the whole mesh at 300 K, with the branches numbered by frequency and the means weighted by heat capacity:

| Branch | Mean THz | Heat capacity (kJ/(m³ K)) | Mean speed (km/s) | Mean width (THz) | Particle conductivity (mW/(m K)) |
| --- | --- | --- | --- | --- | --- |
| 1 | 0.47 | 10.0 | 0.899 | 0.0144 | 67.4 |
| 2 | 0.54 | 10.0 | 0.870 | 0.0157 | 58.7 |
| 3 | 0.62 | 10.0 | 0.671 | 0.0196 | 37.7 |
| 4 | 0.68 | 10.1 | 0.456 | 0.0234 | 9.6 |
| 5 | 0.72 | 10.1 | 0.391 | 0.0238 | 6.6 |
| 6 | 0.75 | 10.1 | 0.337 | 0.0206 | 7.2 |
| 7 | 0.77 | 10.1 | 0.333 | 0.0220 | 4.7 |
| 8 | 0.80 | 10.1 | 0.284 | 0.0212 | 3.1 |
| 9 | 0.83 | 10.1 | 0.289 | 0.0210 | 2.8 |
| 10 | 0.86 | 10.1 | 0.263 | 0.0211 | 2.5 |
| 11 | 0.89 | 10.1 | 0.306 | 0.0204 | 3.3 |
| 12 | 0.91 | 10.1 | 0.341 | 0.0195 | 5.1 |
| 13 | 0.94 | 10.1 | 0.299 | 0.0195 | 3.4 |
| 14 | 0.96 | 10.1 | 0.256 | 0.0188 | 2.7 |
| 15 | 0.99 | 10.1 | 0.233 | 0.0196 | 2.0 |
| 16 | 1.01 | 10.1 | 0.205 | 0.0192 | 1.6 |
| 17 | 1.03 | 10.1 | 0.174 | 0.0186 | 1.1 |
| 18 | 1.05 | 10.1 | 0.181 | 0.0188 | 1.2 |
| 19 | 1.07 | 10.1 | 0.157 | 0.0195 | 0.9 |
| 20 | 1.08 | 10.1 | 0.164 | 0.0196 | 0.9 |
| 21 | 1.10 | 10.1 | 0.191 | 0.0189 | 1.3 |
| 22 | 1.12 | 10.1 | 0.206 | 0.0204 | 1.3 |
| 23 | 1.13 | 10.1 | 0.195 | 0.0198 | 1.2 |
| 24 | 1.15 | 10.1 | 0.175 | 0.0189 | 1.0 |
| 25 | 1.16 | 10.1 | 0.189 | 0.0193 | 1.3 |
| 26 | 1.18 | 10.1 | 0.184 | 0.0195 | 1.1 |
| 27 | 1.19 | 10.1 | 0.180 | 0.0195 | 1.1 |
| 28 | 1.21 | 10.1 | 0.202 | 0.0217 | 1.2 |
| 29 | 1.24 | 10.1 | 0.173 | 0.0220 | 1.0 |
| 30 | 1.26 | 10.1 | 0.194 | 0.0232 | 1.1 |
| 31 | 1.29 | 10.1 | 0.205 | 0.0304 | 1.0 |
| 32 | 1.32 | 10.1 | 0.225 | 0.0304 | 1.2 |
| 33 | 1.36 | 10.0 | 0.223 | 0.0325 | 1.1 |
| 34 | 1.38 | 10.0 | 0.165 | 0.0298 | 0.6 |
| 35 | 1.41 | 10.0 | 0.157 | 0.0309 | 0.5 |
| 36 | 1.45 | 10.0 | 0.168 | 0.0411 | 0.4 |
| 37 | 1.48 | 10.0 | 0.139 | 0.0493 | 0.3 |
| 38 | 1.52 | 10.0 | 0.215 | 0.0406 | 0.8 |
| 39 | 1.56 | 10.0 | 0.177 | 0.0426 | 0.5 |
| 40 | 1.58 | 10.0 | 0.169 | 0.0448 | 0.4 |
| 41 | 1.61 | 10.0 | 0.192 | 0.0490 | 0.5 |
| 42 | 1.64 | 10.0 | 0.174 | 0.0519 | 0.4 |
| 43 | 1.67 | 10.0 | 0.164 | 0.0471 | 0.4 |
| 44 | 1.69 | 10.0 | 0.162 | 0.0488 | 0.4 |
| 45 | 1.71 | 10.0 | 0.178 | 0.0503 | 0.4 |
| 46 | 1.73 | 10.0 | 0.156 | 0.0514 | 0.3 |
| 47 | 1.75 | 10.0 | 0.172 | 0.0526 | 0.4 |
| 48 | 1.78 | 10.0 | 0.157 | 0.0559 | 0.3 |
| 49 | 1.80 | 10.0 | 0.159 | 0.0622 | 0.3 |
| 50 | 1.83 | 10.0 | 0.131 | 0.0590 | 0.2 |
| 51 | 1.86 | 10.0 | 0.146 | 0.0641 | 0.2 |
| 52 | 1.89 | 10.0 | 0.122 | 0.0703 | 0.1 |
| 53 | 1.92 | 10.0 | 0.124 | 0.0784 | 0.1 |
| 54 | 1.96 | 10.0 | 0.147 | 0.0913 | 0.2 |
| 55 | 2.02 | 10.0 | 0.132 | 0.1403 | 0.1 |
| 56 | 2.53 | 10.0 | 0.197 | 0.1807 | 0.1 |
| 57 | 2.61 | 9.9 | 0.198 | 0.1742 | 0.1 |
| 58 | 2.69 | 9.9 | 0.359 | 0.1765 | 0.5 |
| 59 | 2.75 | 9.9 | 0.324 | 0.1876 | 0.4 |
| 60 | 2.82 | 9.9 | 0.402 | 0.1827 | 0.5 |
| 61 | 2.89 | 9.9 | 0.308 | 0.1865 | 0.3 |
| 62 | 2.96 | 9.9 | 0.213 | 0.1912 | 0.2 |
| 63 | 3.01 | 9.9 | 0.261 | 0.1691 | 0.3 |
| 64 | 3.06 | 9.9 | 0.213 | 0.1647 | 0.2 |
| 65 | 3.10 | 9.9 | 0.221 | 0.1720 | 0.2 |
| 66 | 3.13 | 9.9 | 0.236 | 0.1678 | 0.2 |
| 67 | 3.18 | 9.9 | 0.135 | 0.1756 | 0.1 |
| 68 | 3.21 | 9.9 | 0.160 | 0.1799 | 0.1 |
| 69 | 3.24 | 9.9 | 0.120 | 0.1875 | 0.1 |
| 70 | 3.27 | 9.9 | 0.155 | 0.1530 | 0.1 |
| 71 | 3.31 | 9.9 | 0.147 | 0.1335 | 0.1 |
| 72 | 3.34 | 9.9 | 0.135 | 0.1501 | 0.1 |
| 73 | 3.37 | 9.8 | 0.114 | 0.1676 | 0.1 |
| 74 | 3.40 | 9.8 | 0.111 | 0.1669 | 0.1 |
| 75 | 3.43 | 9.8 | 0.111 | 0.1434 | 0.1 |
| 76 | 3.45 | 9.8 | 0.103 | 0.1495 | 0.1 |
| 77 | 3.48 | 9.8 | 0.107 | 0.1495 | 0.1 |
| 78 | 3.51 | 9.8 | 0.095 | 0.1466 | 0.0 |
| 79 | 3.53 | 9.8 | 0.105 | 0.1472 | 0.0 |
| 80 | 3.55 | 9.8 | 0.078 | 0.1348 | 0.0 |
| 81 | 3.58 | 9.8 | 0.092 | 0.1254 | 0.0 |
| 82 | 3.62 | 9.8 | 0.090 | 0.1101 | 0.0 |
| 83 | 3.65 | 9.8 | 0.079 | 0.1147 | 0.0 |
| 84 | 3.67 | 9.8 | 0.077 | 0.1225 | 0.0 |
| 85 | 3.69 | 9.8 | 0.079 | 0.1215 | 0.0 |
| 86 | 3.71 | 9.8 | 0.062 | 0.1453 | 0.0 |
| 87 | 3.73 | 9.8 | 0.070 | 0.1417 | 0.0 |
| 88 | 3.77 | 9.8 | 0.071 | 0.1498 | 0.0 |
| 89 | 3.79 | 9.8 | 0.066 | 0.1442 | 0.0 |
| 90 | 3.85 | 9.8 | 0.082 | 0.1515 | 0.0 |
| 91 | 3.89 | 9.8 | 0.051 | 0.1686 | 0.0 |
| 92 | 3.91 | 9.8 | 0.075 | 0.1474 | 0.0 |
| 93 | 3.94 | 9.8 | 0.059 | 0.1400 | 0.0 |
| 94 | 3.96 | 9.8 | 0.069 | 0.1336 | 0.0 |
| 95 | 4.01 | 9.7 | 0.066 | 0.1549 | 0.0 |
| 96 | 4.05 | 9.7 | 0.109 | 0.1785 | 0.0 |
| 97 | 4.07 | 9.7 | 0.118 | 0.1428 | 0.1 |
| 98 | 4.10 | 9.7 | 0.087 | 0.2137 | 0.0 |
| 99 | 4.13 | 9.7 | 0.107 | 0.2890 | 0.0 |
| 100 | 4.17 | 9.7 | 0.062 | 0.2393 | 0.0 |
| 101 | 4.24 | 9.7 | 0.059 | 0.2106 | 0.0 |
| 102 | 4.27 | 9.7 | 0.068 | 0.2253 | 0.0 |
| 103 | 4.31 | 9.7 | 0.063 | 0.2437 | 0.0 |
| 104 | 4.33 | 9.7 | 0.061 | 0.2941 | 0.0 |
| 105 | 4.38 | 9.7 | 0.020 | 0.4249 | 0.0 |
| 106 | 4.50 | 9.7 | 0.017 | 0.5812 | 0.0 |
| 107 | 4.56 | 9.7 | 0.107 | 0.4836 | 0.0 |
| 108 | 5.00 | 9.6 | 0.048 | 0.4813 | 0.0 |
| 109 | 5.08 | 9.5 | 0.247 | 0.2315 | 0.2 |
| 110 | 5.15 | 9.5 | 0.147 | 0.1364 | 0.1 |
| 111 | 5.17 | 9.5 | 0.165 | 0.1482 | 0.1 |
| 112 | 5.20 | 9.5 | 0.200 | 0.1241 | 0.2 |
| 113 | 5.24 | 9.5 | 0.182 | 0.1288 | 0.2 |
| 114 | 5.30 | 9.5 | 0.100 | 0.1071 | 0.1 |
| 115 | 5.35 | 9.5 | 0.134 | 0.1122 | 0.1 |
| 116 | 5.38 | 9.5 | 0.158 | 0.1152 | 0.1 |
| 117 | 5.42 | 9.5 | 0.135 | 0.1213 | 0.1 |
| 118 | 5.46 | 9.5 | 0.126 | 0.1206 | 0.1 |
| 119 | 5.55 | 9.5 | 0.117 | 0.1894 | 0.0 |
| 120 | 5.67 | 9.4 | 0.170 | 0.1124 | 0.2 |
| 121 | 5.73 | 9.4 | 0.105 | 0.1219 | 0.1 |
| 122 | 5.78 | 9.4 | 0.166 | 0.1377 | 0.1 |
| 123 | 5.82 | 9.4 | 0.152 | 0.1235 | 0.1 |
| 124 | 5.89 | 9.4 | 0.230 | 0.1484 | 0.2 |
| 125 | 5.99 | 9.4 | 0.374 | 0.1602 | 0.5 |
| 126 | 6.63 | 9.2 | 0.121 | 0.5672 | 0.0 |

The heat capacity comes to 1.24 MJ/(m³ K), and the last column to 0.252 W/(m K). The mean mode moves at 0.18 km/s and has a width of 0.12 THz, against a mean spacing between branches of 6.67/126 = 0.053 THz. Weighted by the particle conductivity, the median speed is 1.13 km/s, the median lifetime 16 ps and the median mean free path 17 nm.

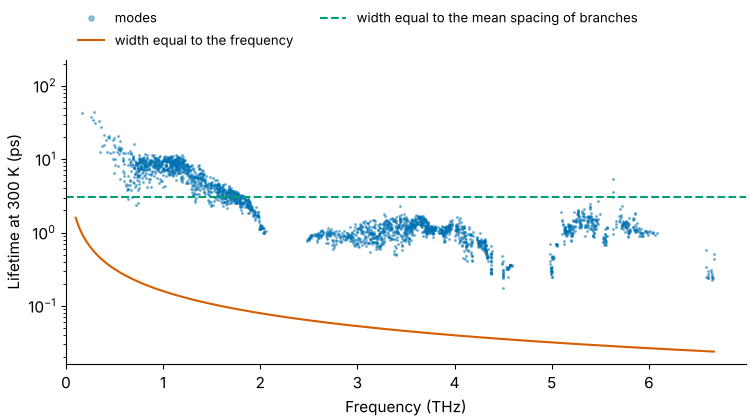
The lifetimes at 300 K of 2,500 modes of S908, picked at random from the mesh's distinct wave vectors. Modes below the dashed line overlap their neighbours, as do some above it where branches crowd. Below the solid line a mode would hardly oscillate, and none of those drawn lies there.

#### The conductivity

Conductivities are in W/(m K). x, y and z are the Cartesian axes in which the conventional cell's unit vectors are a = (1.000, 0.000, 0.000), b = (−0.378, 0.926, 0.000), c = (−0.017, −0.032, 0.999).

| T (K) | xx | yy | zz | yz | xz | xy | Mean as particles | Mean between branches | Mean in total | Width ÷ frequency, capped at 100%, mean by heat capacity |
| --- | --- | --- | --- | --- | --- | --- | --- | --- | --- | --- |
| 50 | 2.477 | 1.789 | 1.577 | 0.129 | −0.059 | −0.064 | 1.909 | 0.038 | 1.948 | 0.5% |
| 100 | 1.112 | 0.823 | 0.729 | 0.049 | −0.026 | −0.025 | 0.806 | 0.082 | 0.888 | 1.1% |
| 150 | 0.763 | 0.580 | 0.518 | 0.029 | −0.018 | −0.015 | 0.517 | 0.104 | 0.620 | 1.7% |
| 200 | 0.603 | 0.469 | 0.423 | 0.020 | −0.014 | −0.010 | 0.382 | 0.116 | 0.499 | 2.3% |
| 300 | 0.451 | 0.365 | 0.334 | 0.012 | −0.011 | −0.006 | 0.252 | 0.131 | 0.383 | 3.5% |
| 400 | 0.377 | 0.315 | 0.290 | 0.009 | −0.009 | −0.003 | 0.189 | 0.138 | 0.327 | 4.6% |
| 500 | 0.333 | 0.285 | 0.265 | 0.007 | −0.008 | −0.002 | 0.151 | 0.144 | 0.294 | 5.8% |
| 600 | 0.304 | 0.265 | 0.249 | 0.005 | −0.007 | −0.002 | 0.126 | 0.147 | 0.273 | 6.9% |
| 750 | 0.277 | 0.246 | 0.233 | 0.004 | −0.006 | −0.001 | 0.101 | 0.152 | 0.252 | 8.7% |
| 900 | 0.259 | 0.234 | 0.224 | 0.003 | −0.005 | −0.001 | 0.084 | 0.155 | 0.239 | 10.4% |

At 300 K the principal values are 0.329, 0.368 and 0.452, and the terms between branches give 34% of the mean. From 300 to 600 K the mean goes as T to the power −0.49, where particles with a classical heat capacity would give −1. The value at 50 K hangs on few modes, and is the least sure.

With the heat capacity C, the mean conductivity gives the diffusivity κ/C, which sets how fast a change of temperature spreads, and the effusivity √(κC), which sets how much heat a surface takes up.

| T (K) | κ (W/(m K)) | C (MJ/(m³ K)) | Diffusivity (mm²/s) | Effusivity (W √s/(m² K)) |
| --- | --- | --- | --- | --- |
| 100 | 0.888 | 1.06 | 0.840 | 970 |
| 300 | 0.383 | 1.24 | 0.308 | 690 |
| 600 | 0.273 | 1.26 | 0.216 | 590 |

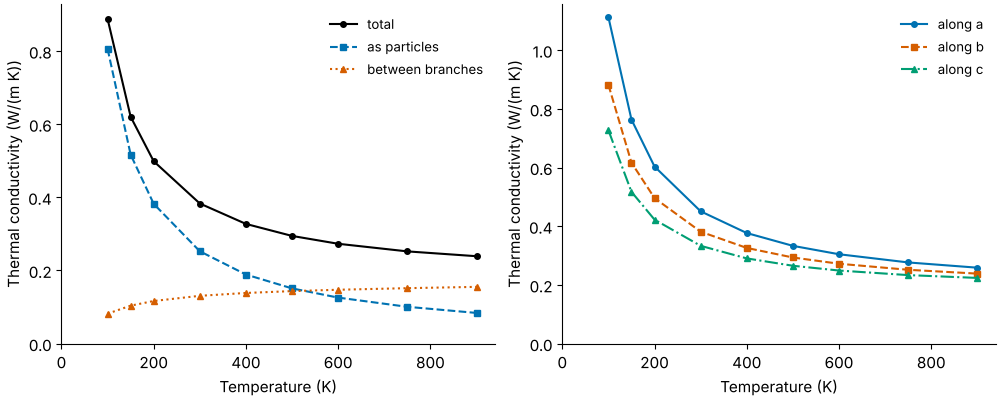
The lattice's thermal conductivity of S908, from the first run (on a mesh, with Lorentzian lines), as the mean over directions with its two parts (left), and in total along the conventional cell's axes (right).

#### Which phonons carry it

| Frequency (THz) | Particle conductivity at 300 K (mW/(m K)) |
| --- | --- |
| 0.00 to 0.33 | 52.1 |
| 0.33 to 0.67 | 118.2 |
| 0.67 to 1.00 | 46.6 |
| 1.00 to 1.33 | 19.2 |
| 1.33 to 1.67 | 6.2 |
| 1.67 to 2.00 | 2.9 |
| 2.00 to 2.33 | 0.1 |
| 2.33 to 2.67 | 0.4 |
| 2.67 to 3.00 | 1.9 |
| 3.00 to 3.33 | 1.3 |
| 3.33 to 3.67 | 0.6 |
| 3.67 to 4.00 | 0.2 |
| 4.00 to 4.34 | 0.2 |
| 4.34 to 4.67 | 0.0 |
| 4.67 to 5.00 | 0.0 |
| 5.00 to 5.34 | 1.0 |
| 5.34 to 5.67 | 0.5 |
| 5.67 to 6.00 | 0.8 |
| 6.00 to 6.34 | 0.2 |
| 6.34 to 6.67 | 0.0 |

| Mean free path up to (nm) | Share of the particle conductivity |
| --- | --- |
| 0.12 | 0.3% |
| 0.24 | 1.0% |
| 0.48 | 3.0% |
| 0.96 | 5.5% |
| 1.9 | 11.4% |
| 3.9 | 21.9% |
| 7.7 | 32.8% |
| 15 | 46.5% |
| 31 | 64.1% |
| 62 | 95.0% |

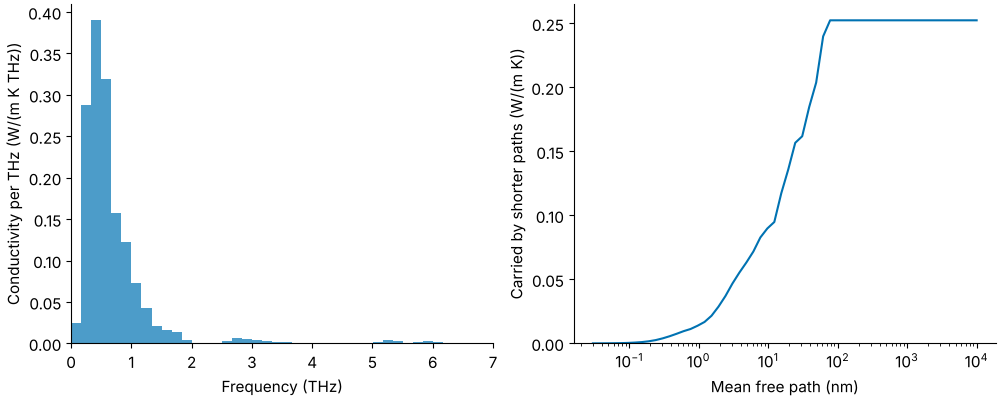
Which phonons of S908 carry the particle part of the conductivity at 300 K, by frequency (left) and accumulated over mean free path (right). Half of it comes from under 0.5 THz, and half from paths shorter than 17 nm.

Walls a distance L apart add a rate of about v/L to each mode. This is the mean conductivity with them, taking the terms between branches as unchanged, beside that of an isotopically pure crystal.

| T (K) | Large crystal | L = 10 nm | L = 30 nm | L = 100 nm | L = 1,000 nm | No isotopes |
| --- | --- | --- | --- | --- | --- | --- |
| 100 | 0.888 | 0.280 | 0.418 | 0.596 | 0.832 | 0.895 |
| 300 | 0.383 | 0.241 | 0.292 | 0.340 | 0.377 | 0.385 |
| 600 | 0.273 | 0.218 | 0.243 | 0.261 | 0.272 | 0.274 |

#### Convergence

At 300 K, as means over directions in W/(m K):

| Run | Wave vectors | Range of the constants (Å) | As particles | Between branches | Total |
| --- | --- | --- | --- | --- | --- |
| Main | 90 | 7.04 | 0.252 | 0.131 | 0.383 |
| Coarser mesh | 60 | 7.04 | 0.234 | 0.129 | 0.364 |
| Coarser mesh and shorter range | 60 | 5.80 | 0.208 | 0.131 | 0.339 |

The bar below also uses the test against r²SCAN+rVV10 that was made for the thermal expansion, in which the potential's harmonic forces were 1.03 times DFT's, and its anharmonic ones 1.04 times.

The runs' differences give an error bar on the mean at 300 K. Where the finer mesh gives more, what a mesh misses is taken to go as its spacing. The particle part goes as the harmonic constants to the power 3.5, over the square of the cubic ones, and the coherence roughly as the root of the harmonic ones. Scaling each set to match DFT's forces gives the last two rows.

| Source | Arithmetic | Change (W/(m K)) |
| --- | --- | --- |
| Mesh, carried on to an endless one | (0.383 − 0.364)/(∛(90/60) − 1) | 0.131 |
| Range of the constants | 0.339 − 0.364 | −0.025 |
| The potential against DFT, in the particle part | 0.252 × (1.04²/1.03^3.5 − 1) | −0.006 |
| The potential against DFT, in the coherence | 0.131 × (1/√1.03 − 1) | −0.002 |

The root of the sum of their squares is 0.134 W/(m K).

A finite mesh misses the longest sound waves, and relaxation times treat collisions that keep the crystal momentum as if they resisted the flow. Both tend to make the value too low, and leaving out four-phonon scattering and defects makes it too high.

### The polymorph's values

At 300 K the mean is 0.38 ± 0.13 W/(m K). That bar is the mean's alone, and covers the mesh and the range of the third-order constants, and the potential's difference from DFT. It doesn't cover the harmonic supercell's size, four-phonon scattering, the shift of frequencies with temperature or defects, which may matter more.

At 300 K S908 conducts 0.451, 0.381 and 0.333 W/(m K) along its conventional axes a, b and c. Half of its particle part comes from mean free paths under 17 nm, and grains of 30 nm would bring the mean down to 0.292 W/(m K).

In S908 52% of the rms force at 600 K isn't harmonic, so its values at that temperature and above are rough. For Cu in S908 54% of the rms force isn't harmonic at 300 K, so that element's motion is rough from there. No separate long-range electric term is added to the phonons, so the splitting of longitudinal from transverse optical modes is missing at Γ and rough near it. The values are for a perfect crystal, and assume that the phase survives at each temperature.



## Inelastic neutron scattering of polymorph S908

The phonons here are calculated in the learned interatomic potential that was used for the structure search.

A neutron that creates a phonon loses that phonon's energy, so the scattering at each momentum transfer Q maps the spectrum. For one mode of angular frequency ω and eigenvector e, the strength is |Σ b·exp(−Q·U·Q/2)·(Q·e)/√m|²·(n + 1)·ħ/(2ω). Σ runs over the primitive cell's N atoms, b is the natural element's coherent scattering length in pymatgen's table, U the atom's mean square displacement, m its mass and n the mode's occupation. The dynamical matrix is taken at Q with the atoms' positions in its phases, so e already holds the phase factor through which the atoms interfere. S(Q, E) is the sum of the strengths in an energy bin, averaged over the directions of Q, and divided by N and by the bin's width. Modes under 0.1 THz are left out.

### Polymorph S908

The phonons are the learned potential's, from a supercell of 210 atoms. In each of 40 shells of Q, 0.25 1/Å thick, 100 vectors were drawn at random. The table gives S(Q, E) in thousandths of fm² per meV and atom, averaged over ranges of Q in 1/Å. Empty rows are skipped. Below the optical modes the scattering comes from few of the vectors, and is the least sure. Warming fills the low modes, but its thermal factor also weakens every one-phonon line, so the warm spectrum can lie under the cold one at high energies.

| Energy (meV) | 20 K, Q 0 to 2 | 20 K, Q 2 to 4 | 20 K, Q 4 to 6 | 20 K, Q 6 to 8 | 20 K, Q 8 to 10 | 300 K, Q 2 to 10 |
| --- | --- | --- | --- | --- | --- | --- |
| 0.0 to 0.7 | 0.1 | 12.7 | 129.8 | 16.9 | 135.4 | 323.2 |
| 0.7 to 1.4 | 7.1 | 38.9 | 77.1 | 278.9 | 247.1 | 501.2 |
| 1.4 to 2.2 | 6.6 | 58.8 | 94.5 | 212.7 | 269.4 | 441.1 |
| 2.2 to 2.9 | 13.6 | 86.9 | 250.0 | 425.3 | 548.4 | 731.6 |
| 2.9 to 3.6 | 14.2 | 174.4 | 435.9 | 691.9 | 1015.6 | 1120.3 |
| 3.6 to 4.3 | 12.3 | 147.3 | 404.9 | 649.4 | 971.9 | 896.2 |
| 4.3 to 5.0 | 12.8 | 189.1 | 506.4 | 835.5 | 1203.4 | 994.9 |
| 5.0 to 5.7 | 6.7 | 97.7 | 250.1 | 409.2 | 611.1 | 454.3 |
| 5.7 to 6.5 | 4.4 | 65.6 | 165.5 | 288.4 | 421.0 | 302.1 |
| 6.5 to 7.2 | 4.7 | 76.3 | 205.0 | 344.6 | 506.1 | 352.0 |
| 7.2 to 7.9 | 4.7 | 64.1 | 170.0 | 323.5 | 449.3 | 278.9 |
| 7.9 to 8.6 | 2.1 | 29.8 | 65.3 | 120.1 | 178.5 | 99.1 |
| 10.0 to 10.8 | 1.0 | 7.3 | 16.8 | 34.8 | 58.3 | 23.8 |
| 10.8 to 11.5 | 1.9 | 13.9 | 36.5 | 58.2 | 84.0 | 40.1 |
| 11.5 to 12.2 | 1.9 | 12.4 | 29.6 | 51.8 | 80.9 | 32.8 |
| 12.2 to 12.9 | 2.9 | 20.0 | 47.7 | 84.7 | 130.9 | 49.2 |
| 12.9 to 13.6 | 4.4 | 27.4 | 63.4 | 119.6 | 172.1 | 59.0 |
| 13.6 to 14.3 | 5.2 | 29.8 | 70.4 | 136.8 | 196.0 | 64.1 |
| 14.3 to 15.1 | 7.1 | 33.5 | 85.7 | 161.3 | 227.5 | 73.0 |
| 15.1 to 15.8 | 6.8 | 34.0 | 80.4 | 153.2 | 221.1 | 69.4 |
| 15.8 to 16.5 | 5.2 | 25.6 | 64.6 | 115.2 | 175.8 | 52.3 |
| 16.5 to 17.2 | 6.3 | 29.2 | 73.9 | 132.9 | 196.1 | 55.4 |
| 17.2 to 17.9 | 6.0 | 28.0 | 75.7 | 131.4 | 197.1 | 54.4 |
| 17.9 to 18.6 | 3.4 | 15.4 | 40.7 | 70.8 | 112.9 | 28.1 |
| 18.6 to 19.4 | 1.4 | 6.3 | 17.6 | 31.9 | 42.9 | 12.0 |
| 20.1 to 20.8 | 1.0 | 5.0 | 11.5 | 22.3 | 34.0 | 10.3 |
| 20.8 to 21.5 | 2.6 | 11.8 | 30.7 | 59.6 | 89.0 | 28.0 |
| 21.5 to 22.2 | 3.2 | 14.3 | 38.4 | 71.7 | 103.9 | 33.6 |
| 22.2 to 22.9 | 2.8 | 12.5 | 32.5 | 56.2 | 86.5 | 25.7 |
| 22.9 to 23.7 | 1.4 | 6.3 | 16.7 | 31.2 | 45.9 | 12.8 |
| 23.7 to 24.4 | 2.5 | 11.8 | 29.6 | 57.8 | 80.3 | 23.5 |
| 24.4 to 25.1 | 0.9 | 4.8 | 11.2 | 23.3 | 32.9 | 9.7 |
| 25.1 to 25.8 | 0.0 | 0.3 | 1.5 | 1.9 | 2.2 | 0.8 |
| 27.2 to 28.0 | 0.7 | 3.2 | 8.2 | 15.3 | 21.1 | 6.0 |

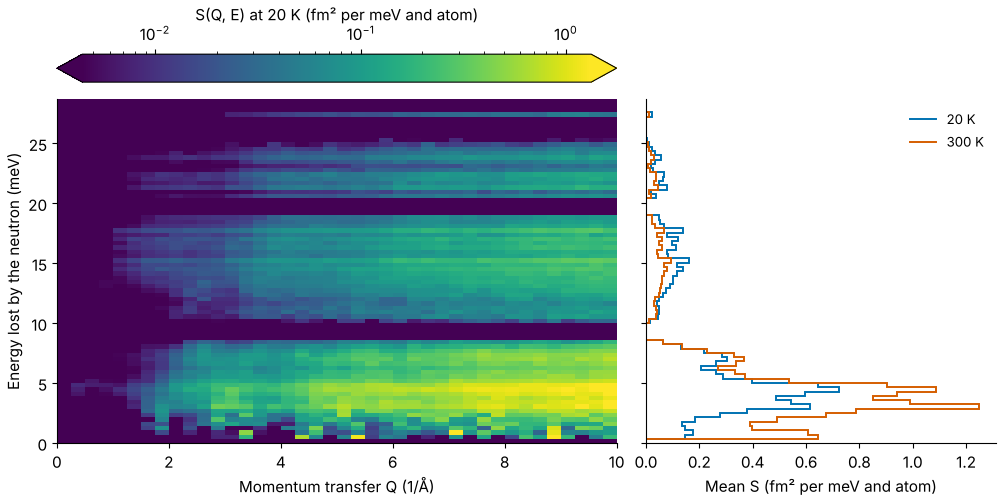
The coherent one-phonon scattering by a powder of S908 at 20 K (left, on a logarithmic scale), and its mean over Q from 2 to 10 1/Å at two temperatures (right). The speckle comes from sampling 100 vectors in each shell of Q.

These are the peaks of the mean spectrum at 20 K. A peak is a bin, 0.36 meV wide, that stands over three combined standard errors above the dip between it and any higher one. The search starts after the first bin that lies wholly above 0.1 THz, and at most the ten highest are listed.

| Energy (meV) | THz | S (fm² per meV and atom) | Standard error of S over ten batches of directions |
| --- | --- | --- | --- |
| 3.0 | 0.74 | 0.6141 | ±0.0163 |
| 4.5 | 1.08 | 0.7234 | ±0.0121 |
| 7.0 | 1.69 | 0.3047 | ±0.0051 |
| 14.5 | 3.51 | 0.1384 | ±0.0015 |
| 15.2 | 3.68 | 0.1625 | ±0.0032 |
| 16.3 | 3.94 | 0.1118 | ±0.0024 |
| 17.0 | 4.12 | 0.1186 | ±0.0024 |
| 17.7 | 4.29 | 0.1380 | ±0.0025 |
| 21.3 | 5.16 | 0.0771 | ±0.0009 |
| 22.4 | 5.42 | 0.0671 | ±0.0016 |

### Limits

As a test, six supercells were drawn from the harmonic phonons' own distribution of displacements, with zero-point motion. This is the rms force that the harmonic constants miss in them, as a share of the whole, at the first of 100, 300 and 600 K where it passes 40%. A large share need not shift an element's mean frequency much.

| T (K) | All atoms of S908 | Na | Cu | Zn | Ag | I |
| --- | --- | --- | --- | --- | --- | --- |
| 300 | 39% | 51% | 54% | 31% | 47% | 36% |
| 600 | 52% | 77% | 65% | 41% | 62% | 49% |

The bars cover the sampling alone. Incoherent scattering, absorption, scattering by several phonons and the modes' widths are left out, as is which Q and E an instrument can reach. In S908 52% of the rms force at 600 K isn't harmonic, so its values at that temperature and above are rough. For Cu in S908 54% of the rms force isn't harmonic at 300 K, so that element's motion is rough from there. No separate long-range electric term is added to the phonons, so the splitting of longitudinal from transverse optical modes is missing at Γ and rough near it.

## Powder patterns and thermal motion of polymorph S908

DFT here is VASP in r²SCAN+rVV10.

The phonons here are calculated in the learned interatomic potential that was used for the structure search.

A powder pattern is how a laboratory would recognise the phase. The lines' places follow from the cell by Bragg's law, λ = 2d sin θ, and their strengths from the structure factor F = Σ f·exp(−2π² g·U·g)·exp(2πi g·r), summed over the atoms. Here g is the reciprocal vector of length 1/d, r an atom's place, U its tensor of mean square displacements, and f its scattering strength. For X-rays f starts at the atomic number and falls with sin θ/λ, and for neutrons it's a fixed length, which doesn't grow with the atomic number. Both come from standard tables for neutral, natural atoms. The wavelength is set to λ = 1.5406 Å (copper Kα₁) throughout.

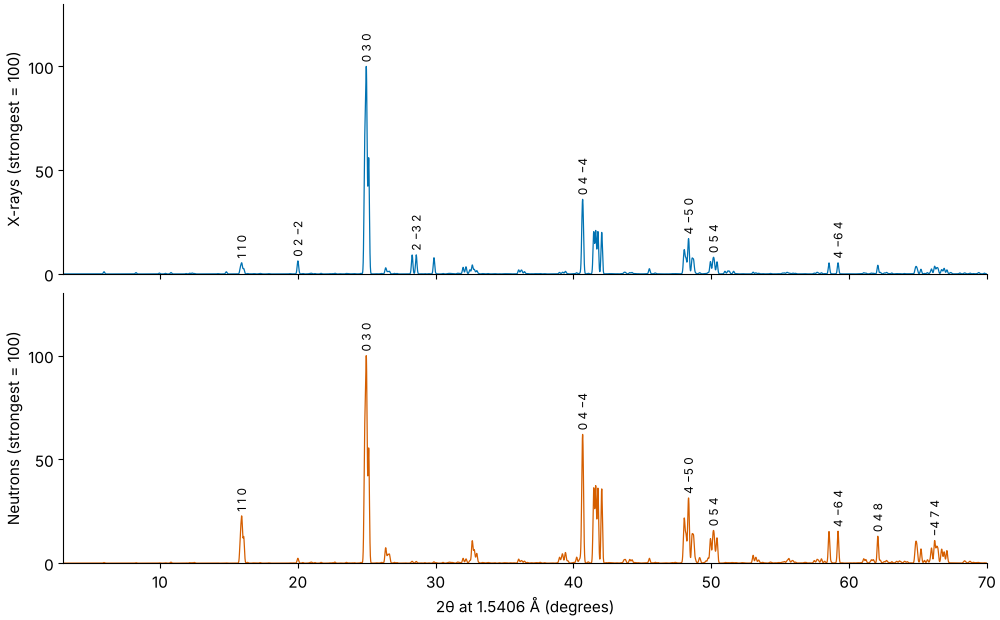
The calculated powder pattern of S908, for X-rays (top) and neutrons (bottom). Lines are given a full width of 0.12°, and some strong peaks are labelled, in the conventional cell of S908, by the reflection that adds the most at their top.

### Polymorph S908

DFT's static cell, in P1, has a = 8.799, b = 11.495 and c = 14.795 Å, with α = 91.7°, β = 90.9° and γ = 112.4°. The thermal strain comes from the learned potential's phonons in twelve strained cells. To first order it is the elastic compliance times Σ E·γ/V, where E is a mode's energy with its zero-point part, γ its Grüneisen tensor and V the volume. At 300 K that gives 0.69%, 0.74% and 0.50% along a, b and c. The cell then has a = 8.860, b = 11.581 and c = 14.869 Å, with α = 92.1°, β = 90.9° and γ = 112.4°, which is 1.9% larger in volume. The fractional coordinates are left as DFT's.

#### Thermal motion

An atom of mass m has U = Σ E·e·e*/(m·ω²), averaged over the mesh's wave vectors and summed over the branches, where E is a mode's energy with its zero-point part and e the atom's part of its eigenvector. These come from the learned potential's harmonic phonons, on a mesh of 10×8×6. A finite mesh misses a little of the longest waves' motion. At 300 K the distinct sites have the following, in Å², with B = 8π²U for the mean.

| Element and Wyckoff letter | x | y | z | Least U | Middle | Greatest | Mean U | B |
| --- | --- | --- | --- | --- | --- | --- | --- | --- |
| Na a | 0.4459 | 0.2748 | 0.2575 | 0.0305 | 0.0346 | 0.1169 | 0.0606 | 4.79 |
| Cu a | 0.5781 | 0.6676 | 0.4154 | 0.0358 | 0.0376 | 0.0410 | 0.0381 | 3.01 |
| Cu a | 0.5835 | 0.6655 | 0.9137 | 0.0360 | 0.0364 | 0.0389 | 0.0371 | 2.93 |
| Cu a | 0.9276 | 0.3308 | 0.0761 | 0.0359 | 0.0370 | 0.0411 | 0.0380 | 3.00 |
| Cu a | 0.9073 | 0.3330 | 0.5774 | 0.0334 | 0.0383 | 0.0417 | 0.0378 | 2.98 |
| Cu a | 0.2495 | 0.9988 | 0.7468 | 0.0357 | 0.0365 | 0.0391 | 0.0371 | 2.93 |
| Cu a | 0.2520 | 0.9903 | 0.2523 | 0.0285 | 0.0395 | 0.0494 | 0.0391 | 3.09 |
| Zn a | 0.1460 | 0.3430 | 0.3436 | 0.0220 | 0.0278 | 0.0291 | 0.0263 | 2.08 |
| Zn a | 0.1687 | 0.3353 | 0.8278 | 0.0231 | 0.0240 | 0.0250 | 0.0240 | 1.90 |
| Zn a | 0.5043 | 0.9988 | 0.9977 | 0.0223 | 0.0234 | 0.0254 | 0.0237 | 1.87 |
| Zn a | 0.4954 | 0.9983 | 0.4988 | 0.0232 | 0.0247 | 0.0275 | 0.0251 | 1.98 |
| Zn a | 0.8302 | 0.6664 | 0.6656 | 0.0230 | 0.0235 | 0.0245 | 0.0237 | 1.87 |
| Zn a | 0.8331 | 0.6702 | 0.1639 | 0.0230 | 0.0246 | 0.0260 | 0.0245 | 1.93 |
| Ag a | 0.9900 | 0.0009 | 0.9933 | 0.0355 | 0.0394 | 0.0454 | 0.0401 | 3.17 |
| Ag a | 0.9928 | 0.0002 | 0.4986 | 0.0359 | 0.0380 | 0.0430 | 0.0390 | 3.08 |
| Ag a | 0.3286 | 0.6654 | 0.6639 | 0.0364 | 0.0387 | 0.0415 | 0.0389 | 3.07 |
| Ag a | 0.3329 | 0.6700 | 0.1650 | 0.0363 | 0.0378 | 0.0439 | 0.0393 | 3.11 |
| Ag a | 0.6652 | 0.3347 | 0.8334 | 0.0366 | 0.0371 | 0.0431 | 0.0390 | 3.08 |
| I a | 0.8645 | 0.7349 | 0.4975 | 0.0197 | 0.0245 | 0.0304 | 0.0248 | 1.96 |
| I a | 0.6444 | 0.7586 | 0.2542 | 0.0200 | 0.0252 | 0.0316 | 0.0256 | 2.02 |
| I a | 0.4357 | 0.4248 | 0.4258 | 0.0210 | 0.0293 | 0.0366 | 0.0289 | 2.28 |
| I a | 0.0443 | 0.0880 | 0.8178 | 0.0199 | 0.0246 | 0.0297 | 0.0248 | 1.95 |
| I a | 0.8707 | 0.7367 | 0.9954 | 0.0204 | 0.0253 | 0.0307 | 0.0255 | 2.01 |
| I a | 0.6405 | 0.7577 | 0.7538 | 0.0202 | 0.0247 | 0.0293 | 0.0248 | 1.96 |
| I a | 0.4460 | 0.4218 | 0.9231 | 0.0203 | 0.0250 | 0.0313 | 0.0255 | 2.01 |
| I a | 0.0522 | 0.0910 | 0.3211 | 0.0197 | 0.0246 | 0.0309 | 0.0250 | 1.98 |
| I a | 0.2049 | 0.4029 | 0.1694 | 0.0192 | 0.0252 | 0.0292 | 0.0245 | 1.94 |
| I a | 0.9810 | 0.4254 | 0.9184 | 0.0204 | 0.0255 | 0.0292 | 0.0250 | 1.98 |
| I a | 0.7825 | 0.0897 | 0.0909 | 0.0202 | 0.0262 | 0.0286 | 0.0250 | 1.97 |
| I a | 0.3689 | 0.7518 | 0.4864 | 0.0230 | 0.0249 | 0.0295 | 0.0258 | 2.04 |
| I a | 0.1952 | 0.4003 | 0.6595 | 0.0198 | 0.0252 | 0.0310 | 0.0254 | 2.00 |
| I a | 0.9312 | 0.4105 | 0.4149 | 0.0209 | 0.0258 | 0.0425 | 0.0297 | 2.35 |
| I a | 0.7765 | 0.0877 | 0.5904 | 0.0199 | 0.0253 | 0.0280 | 0.0244 | 1.93 |
| I a | 0.3774 | 0.7525 | 0.9866 | 0.0194 | 0.0243 | 0.0296 | 0.0244 | 1.93 |
| I a | 0.5357 | 0.0686 | 0.8307 | 0.0194 | 0.0247 | 0.0303 | 0.0248 | 1.96 |
| I a | 0.3074 | 0.0909 | 0.5869 | 0.0208 | 0.0244 | 0.0295 | 0.0249 | 1.96 |
| I a | 0.1132 | 0.7556 | 0.7557 | 0.0199 | 0.0250 | 0.0285 | 0.0245 | 1.93 |
| I a | 0.7303 | 0.4259 | 0.1492 | 0.0213 | 0.0272 | 0.0482 | 0.0322 | 2.54 |
| I a | 0.5405 | 0.0653 | 0.3312 | 0.0212 | 0.0258 | 0.0381 | 0.0284 | 2.24 |
| I a | 0.3024 | 0.0795 | 0.0871 | 0.0193 | 0.0241 | 0.0339 | 0.0258 | 2.04 |
| I a | 0.1111 | 0.7505 | 0.2583 | 0.0198 | 0.0250 | 0.0294 | 0.0247 | 1.95 |
| I a | 0.7047 | 0.4201 | 0.6556 | 0.0198 | 0.0243 | 0.0298 | 0.0246 | 1.95 |

| T (K) | Mean U of Na | Mean U of Cu | Mean U of Zn | Mean U of Ag | Mean U of I |
| --- | --- | --- | --- | --- | --- |
| 0 | 0.0074 | 0.0039 | 0.0028 | 0.0032 | 0.0023 |
| 100 | 0.0217 | 0.0132 | 0.0087 | 0.0134 | 0.0089 |
| 200 | 0.0409 | 0.0254 | 0.0165 | 0.0263 | 0.0173 |
| 300 | 0.0606 | 0.0379 | 0.0246 | 0.0393 | 0.0258 |
| 400 | 0.0805 | 0.0504 | 0.0326 | 0.0523 | 0.0343 |
| 600 | 0.1204 | 0.0754 | 0.0488 | 0.0783 | 0.0514 |
| 900 | 0.1804 | 0.1131 | 0.0731 | 0.1174 | 0.0771 |

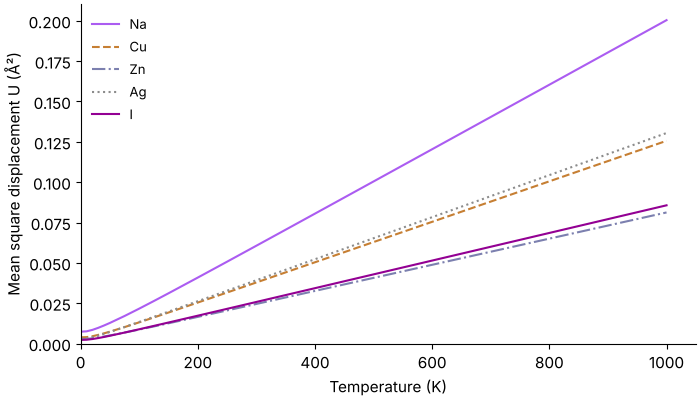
The harmonic mean square displacement along one direction in S908, averaged over directions and over each element's atoms. What remains at 0 K is zero-point motion.

#### The strongest X-ray line, worked through

For 0 3 0, d = 3.5654 Å, so 2θ = 24.95° and sin θ/λ = 0.1402 per Å. Each element's sum is over its atoms in the calculated cell of 42, and holds their phases and thermal factors.

| Element | f (electrons) | Sum, real part | Imaginary part |
| --- | --- | --- | --- |
| Na | 9.15 | 0.427 | −0.846 |
| Cu | 25.71 | 5.652 | −0.251 |
| Zn | 26.48 | 5.751 | 0.215 |
| Ag | 41.73 | 4.698 | 0.082 |
| I | 46.38 | 0.145 | 22.697 |

Adding f times each sum gives |F| = 1162.7 electrons. The line's strength is |F|² times the number of equivalent reflections, 2, times the Lorentz and polarisation factor (1 + cos²2θ)/(sin²θ·cos θ) = 40.0. Neutrons have the same form without the factor 1 + cos²2θ.

#### Lines

From 2θ = 3.1° to 70°, 137 distinct reflections reach 1% of the strongest for X-rays or for neutrons. Reflections that overlap are listed apart.

| h k l | d (Å) | 2θ (°) | Equivalents | X-ray F (electrons) | X-ray strength (strongest = 100) | Neutron F (fm) | Neutron strength (strongest = 100) |
| --- | --- | --- | --- | --- | --- | --- | --- |
| 0 0 1 | 14.8522 | 5.95 | 2 | 37.2 | 1.9 | 2.8 | 0.5 |
| 0 1 0 | 10.6962 | 8.26 | 2 | 40.6 | 1.2 | 3.4 | 0.4 |
| 0 1 2 | 5.9745 | 14.82 | 2 | 92.9 | 1.9 | 4.1 | 0.2 |
| 1 0 −2 | 5.5897 | 15.84 | 2 | 162.9 | 5.0 | 46.7 | 21.3 |
| 1 1 0 | 5.5575 | 15.93 | 2 | 157.7 | 4.7 | 43.9 | 18.6 |
| 1 −2 0 | 5.5522 | 15.95 | 2 | 149.2 | 4.2 | 44.0 | 18.6 |
| 1 −1 2 | 5.5070 | 16.08 | 2 | 153.7 | 4.3 | 48.1 | 21.9 |
| 0 2 −2 | 4.4363 | 20.00 | 2 | 232.0 | 6.3 | 21.4 | 2.8 |
| 2 −1 0 | 4.4295 | 20.03 | 2 | 215.0 | 5.4 | 15.4 | 1.5 |
| −2 2 2 | 3.5788 | 24.86 | 2 | 1137.3 | 96.5 | 155.2 | 97.4 |
| 0 3 0 | 3.5654 | 24.95 | 2 | 1162.7 | 100.0 | 157.8 | 100.0 |
| 0 1 −4 | 3.5581 | 25.01 | 2 | 1143.1 | 96.2 | 154.8 | 95.8 |
| 2 0 2 | 3.5380 | 25.15 | 2 | 1163.5 | 98.5 | 157.0 | 97.5 |
| −1 1 4 | 3.3774 | 26.37 | 2 | 223.4 | 3.3 | 48.7 | 8.6 |
| −1 3 2 | 3.3722 | 26.41 | 2 | 191.2 | 2.4 | 39.8 | 5.7 |
| 1 2 2 | 3.3561 | 26.54 | 2 | 154.4 | 1.5 | 42.5 | 6.5 |
| 1 0 4 | 3.3419 | 26.65 | 2 | 185.4 | 2.2 | 45.1 | 7.2 |
| 2 1 −2 | 3.1505 | 28.30 | 2 | 529.2 | 15.9 | 16.6 | 0.9 |
| 2 −3 2 | 3.1187 | 28.60 | 2 | 542.1 | 16.3 | 19.2 | 1.1 |
| 0 2 4 | 2.9872 | 29.89 | 2 | 526.2 | 14.0 | 18.0 | 0.9 |
| 2 0 −4 | 2.7949 | 32.00 | 2 | 357.0 | 5.6 | 39.2 | 3.9 |
| 2 2 0 | 2.7788 | 32.19 | 2 | 228.0 | 2.2 | 19.6 | 1.0 |
| 2 −4 0 | 2.7761 | 32.22 | 2 | 312.3 | 4.2 | 33.9 | 2.8 |
| 2 −2 4 | 2.7535 | 32.49 | 2 | 274.5 | 3.2 | 26.2 | 1.7 |
| −3 1 2 | 2.7423 | 32.63 | 2 | 77.4 | 0.3 | 24.4 | 1.4 |
| 1 2 −4 | 2.7400 | 32.65 | 2 | 310.5 | 4.0 | 61.6 | 9.2 |
| 1 3 −2 | 2.7379 | 32.68 | 2 | 296.8 | 3.7 | 62.0 | 9.3 |
| 3 0 0 | 2.7292 | 32.79 | 2 | 67.8 | 0.2 | 25.4 | 1.5 |
| 3 −3 0 | 2.7273 | 32.81 | 2 | 265.0 | 2.9 | 55.3 | 7.3 |
| 1 −4 2 | 2.7267 | 32.82 | 2 | 120.5 | 0.6 | 29.8 | 2.1 |
| 1 −3 4 | 2.7197 | 32.91 | 2 | 115.7 | 0.5 | 23.9 | 1.4 |
| 3 −2 2 | 2.7128 | 32.99 | 2 | 245.4 | 2.5 | 56.7 | 7.6 |
| −2 3 4 | 2.4905 | 36.03 | 2 | 319.9 | 3.4 | 41.1 | 3.4 |
| 0 4 2 | 2.4803 | 36.19 | 2 | 238.0 | 1.9 | 23.9 | 1.1 |
| 0 0 6 | 2.4754 | 36.26 | 2 | 273.6 | 2.5 | 29.4 | 1.7 |
| 2 1 4 | 2.4630 | 36.45 | 2 | 245.4 | 2.0 | 29.5 | 1.7 |
| −3 2 4 | 2.3080 | 38.99 | 2 | 211.6 | 1.3 | 53.3 | 5.0 |
| −3 4 2 | 2.3000 | 39.13 | 2 | 55.2 | 0.1 | 32.2 | 1.8 |
| 1 4 0 | 2.2963 | 39.20 | 2 | 52.4 | 0.1 | 31.8 | 1.7 |
| 1 −5 0 | 2.2952 | 39.22 | 2 | 222.0 | 1.4 | 56.4 | 5.5 |
| 3 1 2 | 2.2848 | 39.41 | 2 | 183.4 | 0.9 | 50.5 | 4.4 |
| 1 −2 6 | 2.2826 | 39.44 | 2 | 216.0 | 1.3 | 54.9 | 5.1 |
| 3 −1 4 | 2.2742 | 39.60 | 2 | 68.5 | 0.1 | 33.4 | 1.9 |
| −1 2 6 | 2.2397 | 40.23 | 2 | 154.5 | 0.6 | 37.7 | 2.3 |
| −1 4 4 | 2.2391 | 40.24 | 2 | 121.2 | 0.4 | 41.4 | 2.8 |
| 1 3 4 | 2.2293 | 40.43 | 2 | 97.8 | 0.2 | 37.2 | 2.3 |
| 1 1 6 | 2.2242 | 40.53 | 2 | 174.9 | 0.8 | 46.5 | 3.5 |
| 0 4 −4 | 2.2181 | 40.64 | 2 | 1248.6 | 40.2 | 207.7 | 69.8 |
| 4 −2 0 | 2.2147 | 40.71 | 2 | 1226.7 | 38.7 | 202.1 | 65.9 |
| −2 1 6 | 2.1753 | 41.48 | 2 | 1205.5 | 35.8 | 202.1 | 63.7 |
| −2 5 2 | 2.1681 | 41.62 | 2 | 1220.2 | 36.4 | 204.3 | 64.7 |
| 2 3 2 | 2.1602 | 41.78 | 2 | 1224.1 | 36.3 | 204.0 | 64.1 |
| 2 −1 6 | 2.1466 | 42.06 | 2 | 1220.1 | 35.5 | 204.0 | 63.4 |
| 3 1 −4 | 2.0711 | 43.67 | 2 | 199.8 | 0.9 | 39.3 | 2.2 |
| 3 2 −2 | 2.0662 | 43.78 | 2 | 213.4 | 1.0 | 42.7 | 2.6 |
| 3 −5 2 | 2.0518 | 44.10 | 2 | 195.5 | 0.8 | 42.0 | 2.5 |
| 3 −4 4 | 2.0449 | 44.26 | 2 | 209.8 | 0.9 | 42.0 | 2.5 |
| 0 3 6 | 1.9915 | 45.51 | 2 | 422.6 | 3.6 | 50.8 | 3.4 |
| −4 1 4 | 1.8933 | 48.02 | 2 | 816.8 | 11.8 | 132.6 | 21.3 |
| 2 2 −6 | 1.8912 | 48.07 | 2 | 818.4 | 11.8 | 136.4 | 22.5 |
| 2 4 −2 | 1.8873 | 48.18 | 2 | 824.4 | 11.9 | 134.9 | 21.9 |
| 4 1 0 | 1.8821 | 48.32 | 2 | 817.4 | 11.7 | 137.1 | 22.5 |
| 4 −5 0 | 1.8805 | 48.36 | 2 | 836.6 | 12.2 | 134.8 | 21.7 |
| 2 −6 2 | 1.8796 | 48.39 | 2 | 814.5 | 11.5 | 133.5 | 21.3 |
| 2 −4 6 | 1.8714 | 48.61 | 2 | 844.6 | 12.3 | 137.7 | 22.5 |
| 4 −3 4 | 1.8675 | 48.72 | 2 | 811.3 | 11.3 | 135.2 | 21.6 |
| 3 0 −6 | 1.8632 | 48.84 | 2 | 211.1 | 0.8 | 49.5 | 2.9 |
| 3 3 0 | 1.8525 | 49.14 | 2 | 199.0 | 0.7 | 50.0 | 2.9 |
| 3 −6 0 | 1.8507 | 49.19 | 2 | 171.4 | 0.5 | 45.7 | 2.4 |
| 3 −3 6 | 1.8357 | 49.62 | 2 | 133.7 | 0.3 | 39.5 | 1.8 |
| −3 3 6 | 1.8303 | 49.78 | 2 | 260.5 | 1.1 | 59.9 | 4.1 |
| −2 4 6 | 1.8246 | 49.95 | 2 | 792.0 | 10.2 | 130.2 | 19.2 |
| −1 6 2 | 1.8221 | 50.02 | 2 | 225.3 | 0.8 | 50.9 | 2.9 |
| 0 5 4 | 1.8183 | 50.13 | 2 | 797.5 | 10.2 | 132.3 | 19.7 |
| 0 1 8 | 1.8154 | 50.22 | 2 | 795.2 | 10.1 | 132.5 | 19.7 |
| 1 −1 8 | 1.8117 | 50.33 | 2 | 186.3 | 0.6 | 50.6 | 2.9 |
| 3 2 4 | 1.8110 | 50.34 | 2 | 207.1 | 0.7 | 53.1 | 3.2 |
| 2 2 6 | 1.8083 | 50.43 | 2 | 799.6 | 10.1 | 134.8 | 20.3 |
| −4 4 4 | 1.7894 | 51.00 | 2 | 377.0 | 2.2 | 15.3 | 0.3 |
| 0 6 0 | 1.7827 | 51.20 | 2 | 390.7 | 2.3 | 15.0 | 0.2 |
| 0 2 −8 | 1.7790 | 51.31 | 2 | 379.5 | 2.2 | 14.6 | 0.2 |
| 4 0 4 | 1.7690 | 51.63 | 2 | 385.6 | 2.2 | 13.2 | 0.2 |
| 1 4 −6 | 1.7251 | 53.04 | 2 | 222.8 | 0.7 | 54.3 | 3.0 |
| 1 5 −4 | 1.7250 | 53.04 | 2 | 220.0 | 0.7 | 52.5 | 2.8 |
| 5 −4 0 | 1.7191 | 53.24 | 2 | 195.1 | 0.5 | 52.9 | 2.8 |
| 5 −3 2 | 1.7132 | 53.44 | 2 | 188.4 | 0.5 | 49.2 | 2.5 |
| 2 1 −8 | 1.6596 | 55.31 | 2 | 258.7 | 0.9 | 37.1 | 1.3 |
| 2 −7 0 | 1.6532 | 55.54 | 2 | 234.0 | 0.7 | 36.5 | 1.3 |
| −1 5 6 | 1.6506 | 55.64 | 2 | 118.9 | 0.2 | 38.9 | 1.4 |
| −1 3 8 | 1.6505 | 55.64 | 2 | 140.1 | 0.2 | 45.2 | 1.9 |
| 1 4 6 | 1.6447 | 55.86 | 2 | 126.3 | 0.2 | 42.2 | 1.7 |
| −5 3 4 | 1.6019 | 57.49 | 2 | 231.5 | 0.6 | 46.8 | 2.0 |
| 1 3 −8 | 1.5972 | 57.67 | 2 | 229.9 | 0.6 | 39.1 | 1.4 |
| 1 −7 2 | 1.5944 | 57.78 | 2 | 240.7 | 0.7 | 48.6 | 2.1 |
| 1 −4 8 | 1.5892 | 57.99 | 2 | 227.4 | 0.6 | 48.4 | 2.1 |
| 5 0 2 | 1.5885 | 58.01 | 2 | 192.5 | 0.4 | 42.8 | 1.6 |
| −3 7 2 | 1.5764 | 58.50 | 2 | 100.2 | 0.1 | 37.2 | 1.2 |
| 4 2 −4 | 1.5753 | 58.55 | 2 | 913.7 | 9.4 | 172.9 | 26.2 |
| 3 4 2 | 1.5722 | 58.68 | 2 | 98.7 | 0.1 | 36.2 | 1.1 |
| 4 −6 4 | 1.5594 | 59.21 | 2 | 932.3 | 9.6 | 176.8 | 27.0 |
| 5 0 −4 | 1.5162 | 61.07 | 2 | 275.9 | 0.8 | 65.1 | 3.5 |
| 5 1 −2 | 1.5127 | 61.22 | 2 | 244.1 | 0.6 | 56.9 | 2.7 |
| 3 −7 4 | 1.5037 | 61.63 | 2 | 245.5 | 0.6 | 57.3 | 2.7 |
| 3 −6 6 | 1.5007 | 61.77 | 2 | 238.4 | 0.6 | 59.8 | 2.9 |
| 0 4 8 | 1.4936 | 62.09 | 2 | 869.5 | 7.5 | 169.7 | 23.1 |
| −4 5 6 | 1.4898 | 62.27 | 2 | 371.9 | 1.4 | 55.2 | 2.4 |
| 0 7 2 | 1.4835 | 62.57 | 2 | 294.6 | 0.8 | 39.8 | 1.3 |
| 0 1 −10 | 1.4803 | 62.71 | 2 | 350.5 | 1.2 | 49.2 | 1.9 |
| 4 1 6 | 1.4721 | 63.10 | 2 | 280.5 | 0.8 | 38.6 | 1.2 |
| −3 6 6 | 1.4644 | 63.47 | 2 | 146.7 | 0.2 | 40.3 | 1.3 |
| −1 1 10 | 1.4606 | 63.66 | 2 | 122.3 | 0.1 | 36.9 | 1.1 |
| 3 1 8 | 1.4488 | 64.24 | 2 | 94.6 | 0.1 | 37.8 | 1.1 |
| −6 4 2 | 1.4374 | 64.81 | 2 | 596.3 | 3.2 | 112.4 | 9.5 |
| 0 7 −4 | 1.4362 | 64.87 | 2 | 647.1 | 3.8 | 120.3 | 10.9 |
| 0 5 −8 | 1.4347 | 64.95 | 2 | 613.4 | 3.4 | 112.8 | 9.6 |
| 6 −2 2 | 1.4294 | 65.22 | 2 | 643.6 | 3.7 | 119.2 | 10.6 |
| 3 2 −8 | 1.4286 | 65.26 | 2 | 204.9 | 0.4 | 50.6 | 1.9 |
| 3 5 −2 | 1.4244 | 65.47 | 2 | 216.3 | 0.4 | 54.1 | 2.2 |
| −2 5 8 | 1.4205 | 65.68 | 2 | 290.1 | 0.7 | 39.2 | 1.1 |
| 5 −7 0 | 1.4199 | 65.71 | 2 | 178.4 | 0.3 | 48.7 | 1.8 |
| 0 6 6 | 1.4165 | 65.89 | 2 | 304.8 | 0.8 | 51.7 | 2.0 |
| −5 4 6 | 1.4148 | 65.98 | 2 | 192.4 | 0.3 | 45.7 | 1.5 |
| 0 2 10 | 1.4146 | 65.98 | 2 | 321.2 | 0.9 | 53.0 | 2.1 |
| −4 3 8 | 1.4145 | 65.99 | 2 | 578.1 | 2.9 | 109.7 | 8.9 |
| 2 0 −10 | 1.4106 | 66.20 | 2 | 589.1 | 3.0 | 108.9 | 8.7 |
| 2 3 8 | 1.4102 | 66.22 | 2 | 273.3 | 0.6 | 39.8 | 1.2 |
| −4 7 4 | 1.4100 | 66.23 | 2 | 587.5 | 3.0 | 109.9 | 8.8 |
| 5 −4 6 | 1.4092 | 66.27 | 2 | 176.3 | 0.3 | 47.3 | 1.6 |
| 1 −8 0 | 1.4078 | 66.34 | 2 | 209.6 | 0.4 | 52.3 | 2.0 |
| −2 8 2 | 1.4076 | 66.36 | 2 | 626.6 | 3.4 | 115.2 | 9.7 |
| 2 6 2 | 1.4057 | 66.46 | 2 | 628.0 | 3.4 | 119.1 | 10.3 |
| 1 −3 10 | 1.4019 | 66.66 | 2 | 246.4 | 0.5 | 56.2 | 2.3 |
| 4 3 4 | 1.4007 | 66.73 | 2 | 630.4 | 3.4 | 119.0 | 10.3 |
| 5 1 4 | 1.3996 | 66.79 | 2 | 159.4 | 0.2 | 42.6 | 1.3 |
| 2 −2 10 | 1.3974 | 66.90 | 2 | 599.8 | 3.0 | 112.8 | 9.2 |
| 4 −1 8 | 1.3937 | 67.10 | 2 | 637.0 | 3.4 | 119.8 | 10.3 |
| −6 2 4 | 1.3712 | 68.36 | 2 | 246.5 | 0.5 | 37.9 | 1.0 |

### Limits

As a test, six supercells were drawn from the harmonic phonons' own distribution of displacements, with zero-point motion. This is the rms force that the harmonic constants miss in them, as a share of the whole, at the first of 100, 300 and 600 K where it passes 40%. A large share need not shift an element's mean frequency much.

| T (K) | All atoms of S908 | Na | Cu | Zn | Ag | I |
| --- | --- | --- | --- | --- | --- | --- |
| 300 | 39% | 51% | 54% | 31% | 47% | 36% |
| 600 | 52% | 77% | 65% | 41% | 62% | 49% |

Texture, absorption, anomalous scattering and diffuse scattering are left out. In S908 52% of the rms force at 600 K isn't harmonic, so its values at that temperature and above are rough. For Cu in S908 54% of the rms force isn't harmonic at 300 K, so that element's motion is rough from there. No separate long-range electric term is added to the phonons, so the splitting of longitudinal from transverse optical modes is missing at Γ and rough near it.

## Local structure and the atoms' vibrations of polymorph S908

The phonons here are calculated in the learned interatomic potential that was used for the structure search.

Total scattering and X-ray absorption fine structure see distances between atoms, blurred by vibration. Neighbours tend to move together, so the blur is less than their separate motions would give. For two atoms joined by the unit vector d, the mean square relative displacement is σ² = d·U₁·d + d·U₂·d − 2⟨(d·u₁)(d·u₂)⟩, where U is an atom's own mean square displacement and the last term is summed over all the phonons with their phases.

### Polymorph S908

The phonons are the learned potential's, from a supercell of 210 atoms and a mesh of 10×8×6 wave vectors. Distances are those of its static structure, with no thermal expansion.

#### Near contacts

Each row is a set of contacts that symmetry makes equal, in the first shell of its two elements. Two elements are listed if their shortest distance is within 1.25 times the larger of their nearest-neighbour distances. A shell ends at the widest gap in their distances that begins within 1.35 times the shortest. σ² is in Å². The last column is the share of the two atoms' separate motion at 300 K that their moving together removes.

| Pair | Length (Å) | In the primitive cell | σ² at 20 K | σ² at 100 K | σ² at 200 K | σ² at 300 K | σ² at 450 K | σ² at 600 K | Correlation |
| --- | --- | --- | --- | --- | --- | --- | --- | --- | --- |
| Na–Cu | 3.128 | 1 | 0.0080 | 0.0144 | 0.0255 | 0.0373 | 0.0553 | 0.0734 | 47% |
| Na–Zn | 3.371 | 1 | 0.0080 | 0.0156 | 0.0280 | 0.0410 | 0.0608 | 0.0808 | 43% |
| Na–I | 2.941 | 1 | 0.0049 | 0.0059 | 0.0091 | 0.0128 | 0.0187 | 0.0246 | 79% |
| Na–I | 2.983 | 1 | 0.0052 | 0.0067 | 0.0107 | 0.0151 | 0.0222 | 0.0293 | 79% |
| Na–I | 3.020 | 1 | 0.0058 | 0.0080 | 0.0131 | 0.0189 | 0.0277 | 0.0367 | 78% |
| Na–I | 3.314 | 1 | 0.0092 | 0.0201 | 0.0372 | 0.0550 | 0.0819 | 0.1090 | 44% |
| Na–I | 3.357 | 1 | 0.0107 | 0.0257 | 0.0485 | 0.0719 | 0.1073 | 0.1428 | 36% |
| Na–I | 3.568 | 1 | 0.0108 | 0.0277 | 0.0525 | 0.0779 | 0.1164 | 0.1549 | 9% |
| Cu–I | 2.579 | 1 | 0.0027 | 0.0035 | 0.0058 | 0.0083 | 0.0122 | 0.0161 | 85% |
| Cu–I | 2.594 | 1 | 0.0029 | 0.0039 | 0.0065 | 0.0094 | 0.0138 | 0.0183 | 84% |
| Cu–I | 2.600 | 1 | 0.0030 | 0.0042 | 0.0070 | 0.0101 | 0.0149 | 0.0197 | 84% |
| Cu–I | 2.610 | 1 | 0.0031 | 0.0044 | 0.0075 | 0.0108 | 0.0160 | 0.0212 | 83% |
| Cu–I | 2.613 | 1 | 0.0030 | 0.0043 | 0.0072 | 0.0105 | 0.0155 | 0.0205 | 82% |
| Cu–I | 2.617 | 1 | 0.0031 | 0.0045 | 0.0077 | 0.0111 | 0.0164 | 0.0217 | 82% |
| Cu–I | 2.618 | 1 | 0.0031 | 0.0045 | 0.0077 | 0.0112 | 0.0166 | 0.0220 | 82% |
| Cu–I | 2.620 | 1 | 0.0031 | 0.0045 | 0.0077 | 0.0112 | 0.0165 | 0.0219 | 83% |
| Cu–I | 2.620 | 1 | 0.0031 | 0.0046 | 0.0078 | 0.0113 | 0.0166 | 0.0221 | 82% |
| Cu–I | 2.622 | 1 | 0.0032 | 0.0046 | 0.0079 | 0.0115 | 0.0170 | 0.0225 | 82% |
| Cu–I | 2.624 | 1 | 0.0032 | 0.0047 | 0.0080 | 0.0116 | 0.0172 | 0.0228 | 81% |
| Cu–I | 2.626 | 1 | 0.0032 | 0.0047 | 0.0080 | 0.0117 | 0.0172 | 0.0229 | 82% |
| Cu–I | 2.628 | 1 | 0.0032 | 0.0048 | 0.0083 | 0.0120 | 0.0178 | 0.0235 | 82% |
| Cu–I | 2.629 | 1 | 0.0032 | 0.0048 | 0.0083 | 0.0121 | 0.0179 | 0.0238 | 82% |
| Cu–I | 2.630 | 1 | 0.0033 | 0.0050 | 0.0086 | 0.0126 | 0.0186 | 0.0247 | 80% |
| Cu–I | 2.632 | 1 | 0.0033 | 0.0049 | 0.0085 | 0.0123 | 0.0182 | 0.0241 | 81% |
| Cu–I | 2.633 | 1 | 0.0033 | 0.0049 | 0.0085 | 0.0124 | 0.0184 | 0.0244 | 80% |
| Cu–I | 2.637 | 1 | 0.0033 | 0.0051 | 0.0088 | 0.0128 | 0.0189 | 0.0251 | 80% |
| Cu–I | 2.637 | 1 | 0.0033 | 0.0050 | 0.0087 | 0.0127 | 0.0188 | 0.0249 | 80% |
| Cu–I | 2.639 | 1 | 0.0034 | 0.0051 | 0.0089 | 0.0130 | 0.0192 | 0.0255 | 81% |
| Cu–I | 2.643 | 1 | 0.0034 | 0.0052 | 0.0090 | 0.0131 | 0.0194 | 0.0257 | 79% |
| Cu–I | 2.647 | 1 | 0.0035 | 0.0053 | 0.0093 | 0.0136 | 0.0202 | 0.0268 | 79% |
| Cu–I | 2.666 | 1 | 0.0038 | 0.0067 | 0.0120 | 0.0175 | 0.0261 | 0.0346 | 76% |
| Cu–I | 2.672 | 1 | 0.0038 | 0.0065 | 0.0116 | 0.0171 | 0.0253 | 0.0337 | 76% |
| Zn–I | 2.535 | 1 | 0.0019 | 0.0021 | 0.0030 | 0.0042 | 0.0060 | 0.0079 | 90% |
| Zn–I | 2.598 | 1 | 0.0022 | 0.0026 | 0.0040 | 0.0056 | 0.0082 | 0.0108 | 88% |
| Zn–I | 2.603 | 1 | 0.0022 | 0.0026 | 0.0040 | 0.0057 | 0.0082 | 0.0108 | 87% |
| Zn–I | 2.605 | 1 | 0.0022 | 0.0027 | 0.0041 | 0.0057 | 0.0084 | 0.0110 | 86% |
| Zn–I | 2.609 | 1 | 0.0022 | 0.0027 | 0.0041 | 0.0058 | 0.0085 | 0.0112 | 87% |
| Zn–I | 2.611 | 1 | 0.0022 | 0.0027 | 0.0042 | 0.0059 | 0.0086 | 0.0113 | 87% |
| Zn–I | 2.613 | 1 | 0.0022 | 0.0027 | 0.0042 | 0.0059 | 0.0086 | 0.0114 | 87% |
| Zn–I | 2.614 | 1 | 0.0023 | 0.0027 | 0.0042 | 0.0060 | 0.0087 | 0.0115 | 86% |
| Zn–I | 2.614 | 1 | 0.0023 | 0.0027 | 0.0042 | 0.0060 | 0.0087 | 0.0115 | 86% |
| Zn–I | 2.614 | 1 | 0.0023 | 0.0028 | 0.0043 | 0.0060 | 0.0088 | 0.0116 | 87% |
| Zn–I | 2.615 | 1 | 0.0023 | 0.0027 | 0.0042 | 0.0060 | 0.0087 | 0.0115 | 87% |
| Zn–I | 2.615 | 1 | 0.0023 | 0.0028 | 0.0043 | 0.0060 | 0.0088 | 0.0116 | 88% |
| Zn–I | 2.615 | 1 | 0.0023 | 0.0027 | 0.0042 | 0.0060 | 0.0087 | 0.0115 | 86% |
| Zn–I | 2.615 | 1 | 0.0023 | 0.0027 | 0.0042 | 0.0060 | 0.0087 | 0.0115 | 86% |
| Zn–I | 2.618 | 1 | 0.0023 | 0.0028 | 0.0044 | 0.0062 | 0.0090 | 0.0119 | 88% |
| Zn–I | 2.618 | 1 | 0.0023 | 0.0028 | 0.0043 | 0.0061 | 0.0089 | 0.0117 | 86% |
| Zn–I | 2.618 | 1 | 0.0023 | 0.0028 | 0.0043 | 0.0060 | 0.0088 | 0.0116 | 87% |
| Zn–I | 2.618 | 1 | 0.0023 | 0.0028 | 0.0043 | 0.0061 | 0.0088 | 0.0117 | 86% |
| Zn–I | 2.621 | 1 | 0.0023 | 0.0028 | 0.0044 | 0.0062 | 0.0090 | 0.0119 | 86% |
| Zn–I | 2.622 | 1 | 0.0023 | 0.0028 | 0.0044 | 0.0062 | 0.0090 | 0.0119 | 86% |
| Zn–I | 2.622 | 1 | 0.0023 | 0.0028 | 0.0044 | 0.0062 | 0.0090 | 0.0119 | 86% |
| Zn–I | 2.641 | 1 | 0.0024 | 0.0031 | 0.0048 | 0.0069 | 0.0101 | 0.0133 | 84% |
| Zn–I | 2.681 | 1 | 0.0027 | 0.0036 | 0.0060 | 0.0086 | 0.0126 | 0.0167 | 82% |
| Zn–I | 2.691 | 1 | 0.0028 | 0.0038 | 0.0064 | 0.0092 | 0.0136 | 0.0180 | 80% |
| Ag–I | 2.782 | 1 | 0.0025 | 0.0040 | 0.0070 | 0.0102 | 0.0152 | 0.0201 | 83% |
| Ag–I | 2.794 | 1 | 0.0026 | 0.0042 | 0.0074 | 0.0107 | 0.0159 | 0.0212 | 84% |
| Ag–I | 2.798 | 1 | 0.0026 | 0.0043 | 0.0077 | 0.0112 | 0.0166 | 0.0221 | 83% |
| Ag–I | 2.800 | 1 | 0.0026 | 0.0043 | 0.0076 | 0.0111 | 0.0164 | 0.0218 | 83% |
| Ag–I | 2.801 | 1 | 0.0026 | 0.0043 | 0.0077 | 0.0113 | 0.0167 | 0.0222 | 82% |
| Ag–I | 2.803 | 1 | 0.0027 | 0.0044 | 0.0078 | 0.0113 | 0.0168 | 0.0223 | 82% |
| Ag–I | 2.803 | 1 | 0.0026 | 0.0044 | 0.0077 | 0.0113 | 0.0168 | 0.0223 | 82% |
| Ag–I | 2.803 | 1 | 0.0026 | 0.0044 | 0.0078 | 0.0113 | 0.0168 | 0.0224 | 82% |
| Ag–I | 2.805 | 1 | 0.0027 | 0.0044 | 0.0078 | 0.0114 | 0.0169 | 0.0224 | 83% |
| Ag–I | 2.806 | 1 | 0.0027 | 0.0044 | 0.0079 | 0.0115 | 0.0171 | 0.0227 | 82% |
| Ag–I | 2.808 | 1 | 0.0027 | 0.0044 | 0.0079 | 0.0116 | 0.0172 | 0.0228 | 82% |
| Ag–I | 2.809 | 1 | 0.0027 | 0.0045 | 0.0080 | 0.0117 | 0.0173 | 0.0230 | 82% |
| Ag–I | 2.809 | 1 | 0.0027 | 0.0045 | 0.0080 | 0.0117 | 0.0174 | 0.0230 | 82% |
| Ag–I | 2.812 | 1 | 0.0027 | 0.0046 | 0.0082 | 0.0120 | 0.0178 | 0.0236 | 82% |
| Ag–I | 2.812 | 1 | 0.0027 | 0.0046 | 0.0082 | 0.0120 | 0.0178 | 0.0237 | 82% |
| Ag–I | 2.817 | 1 | 0.0028 | 0.0047 | 0.0084 | 0.0124 | 0.0183 | 0.0244 | 81% |
| Ag–I | 2.823 | 1 | 0.0028 | 0.0049 | 0.0088 | 0.0129 | 0.0191 | 0.0254 | 80% |
| Ag–I | 2.825 | 1 | 0.0028 | 0.0048 | 0.0087 | 0.0127 | 0.0189 | 0.0251 | 80% |
| Ag–I | 2.831 | 1 | 0.0029 | 0.0051 | 0.0093 | 0.0136 | 0.0202 | 0.0268 | 79% |
| Ag–I | 2.842 | 1 | 0.0030 | 0.0055 | 0.0101 | 0.0148 | 0.0220 | 0.0293 | 79% |

Where a shell is narrow, a measurement sees its thermal σ² and the static variance of its lengths added together. By kind, and split at any gap of over 0.2 Å, these are:

| Pair | Contacts in the primitive cell | Mean length (Å) | Static variance (Å²) | Thermal σ² at 20 K (Å²) | At 300 K | Range of lengths (Å) | Range of σ² at 300 K |
| --- | --- | --- | --- | --- | --- | --- | --- |
| Na–Cu | 1 | 3.128 | 0.0000 | 0.0080 | 0.0373 | 3.128 to 3.128 | 0.0373 to 0.0373 |
| Na–Zn | 1 | 3.371 | 0.0000 | 0.0080 | 0.0410 | 3.371 to 3.371 | 0.0410 to 0.0410 |
| Na–I from 2.94 Å | 3 | 2.981 | 0.0010 | 0.0053 | 0.0156 | 2.941 to 3.020 | 0.0128 to 0.0189 |
| Na–I from 3.31 Å | 2 | 3.336 | 0.0005 | 0.0099 | 0.0634 | 3.314 to 3.357 | 0.0550 to 0.0719 |
| Na–I from 3.57 Å | 1 | 3.568 | 0.0000 | 0.0108 | 0.0779 | 3.568 to 3.568 | 0.0779 to 0.0779 |
| Cu–I | 24 | 2.627 | 0.0004 | 0.0032 | 0.0121 | 2.579 to 2.672 | 0.0083 to 0.0175 |
| Zn–I | 24 | 2.618 | 0.0007 | 0.0023 | 0.0062 | 2.535 to 2.691 | 0.0042 to 0.0092 |
| Ag–I | 20 | 2.809 | 0.0002 | 0.0027 | 0.0118 | 2.782 to 2.842 | 0.0102 to 0.0148 |

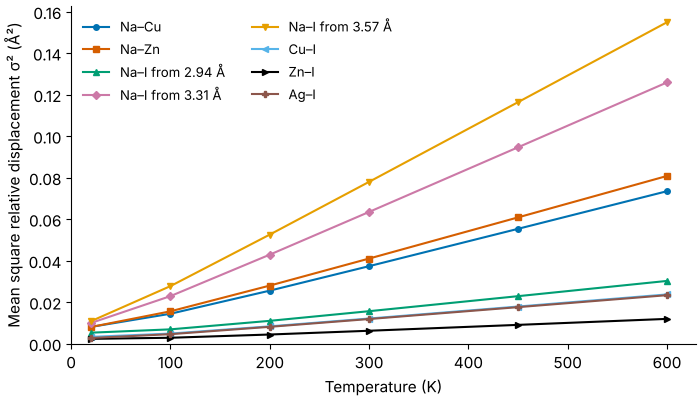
The mean σ² of each kind of near contact in S908. A stiff bond has a small value that rises slowly.

#### Pair distribution

Every pair within 13.5 Å adds a Gaussian of variance σ² at its distance. With ρᵢⱼ(r) the pairs of two elements per Å and per atom, each counted from both of its atoms, ρ the atoms per Å³ and w an element's weight, G(r) = Σ wᵢ·wⱼ·ρᵢⱼ(r)/(⟨w⟩²·r) − 4πr·ρ. Here ρ = 1/32.586. For X-rays w is taken as the atomic number, and for neutrons it is the natural element's scattering length in pymatgen's table. At 300 K, in 1/Å²:

| r (Å) | X-rays | neutrons |
| --- | --- | --- |
| 1.20 | −0.46 | −0.46 |
| 1.30 | −0.50 | −0.50 |
| 1.40 | −0.54 | −0.54 |
| 1.50 | −0.58 | −0.58 |
| 1.60 | −0.62 | −0.62 |
| 1.70 | −0.66 | −0.66 |
| 1.80 | −0.69 | −0.69 |
| 1.90 | −0.73 | −0.73 |
| 2.00 | −0.77 | −0.77 |
| 2.10 | −0.81 | −0.81 |
| 2.20 | −0.85 | −0.85 |
| 2.30 | −0.87 | −0.86 |
| 2.40 | −0.71 | −0.61 |
| 2.50 | 0.40 | 0.90 |
| 2.60 | 2.15 | 3.06 |
| 2.70 | 1.83 | 2.30 |
| 2.80 | 0.97 | 0.84 |
| 2.90 | 0.05 | −0.11 |
| 3.00 | −0.78 | −0.78 |
| 3.10 | −1.11 | −1.05 |
| 3.20 | −1.20 | −1.15 |
| 3.30 | −1.24 | −1.20 |
| 3.40 | −1.28 | −1.25 |
| 3.50 | −1.32 | −1.29 |
| 3.60 | −1.32 | −1.31 |
| 3.70 | −1.24 | −1.26 |
| 3.80 | −0.96 | −1.05 |
| 3.90 | −0.35 | −0.57 |
| 4.00 | 0.61 | 0.22 |
| 4.10 | 1.65 | 1.13 |
| 4.20 | 2.36 | 1.83 |
| 4.30 | 2.54 | 2.05 |
| 4.40 | 2.22 | 1.77 |
| 4.50 | 1.61 | 1.21 |
| 4.60 | 1.03 | 0.71 |
| 4.70 | 0.68 | 0.52 |
| 4.80 | 0.61 | 0.66 |
| 4.90 | 0.72 | 0.97 |
| 5.00 | 0.82 | 1.18 |
| 5.10 | 0.69 | 1.09 |
| 5.20 | 0.28 | 0.65 |
| 5.30 | −0.31 | −0.02 |
| 5.40 | −0.92 | −0.71 |
| 5.50 | −1.37 | −1.24 |
| 5.60 | −1.60 | −1.53 |
| 5.70 | −1.59 | −1.58 |
| 5.80 | −1.38 | −1.44 |
| 5.90 | −1.07 | −1.19 |
| 6.00 | −0.77 | −0.94 |
| 6.10 | −0.56 | −0.73 |
| 6.20 | −0.45 | −0.56 |
| 6.30 | −0.34 | −0.36 |
| 6.40 | −0.17 | −0.08 |
| 6.50 | −0.01 | 0.19 |
| 6.60 | −0.01 | 0.27 |
| 6.70 | −0.28 | 0.04 |
| 6.80 | −0.69 | −0.38 |
| 6.90 | −1.02 | −0.76 |
| 7.00 | −1.03 | −0.87 |
| 7.10 | −0.59 | −0.55 |
| 7.20 | 0.29 | 0.19 |
| 7.30 | 1.33 | 1.11 |
| 7.40 | 2.15 | 1.88 |
| 7.50 | 2.46 | 2.21 |
| 7.60 | 2.24 | 2.08 |
| 7.70 | 1.70 | 1.66 |
| 7.80 | 1.04 | 1.11 |
| 7.90 | 0.40 | 0.55 |
| 8.00 | −0.18 | −0.01 |

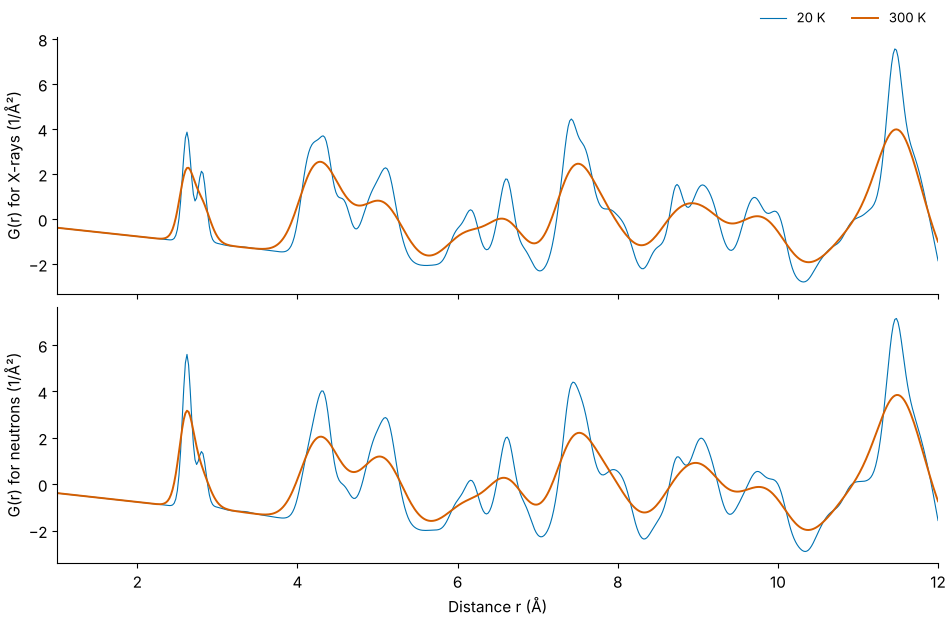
The reduced pair distribution function of S908 at 20 and 300 K, weighted for X-rays and for neutrons. The peaks' widths come from harmonic vibration alone, with no instrument's blur.

#### Kinetic energies and isotopes

An atom's kinetic energy K is half of its share of every mode's energy, and its mean force constant is its mass times its mean square angular frequency. K exceeds the classical 3kT/2 by an amount that, when hot, goes as the force constant over the mass, so among one element's sites the stiffest draws the heavy isotopes most. Modes too soft to count elsewhere are given their classical energy here. For a nominal isotope one unit heavier than the element's mean mass m, whether or not it has one, ln β = (K/kT − 3/2)/(m + 1), to first order in the mass. For the first site below at 300 K that is (40.531/25.852 − 1.5)/(22.99 + 1) = 2.83×10⁻³. Between two phases at equilibrium the difference of their 1000 ln β is the vibrational part of the fractionation, per thousand. In the heaviest elements the nucleus's size matters more.

| Element | Atoms | Nearest neighbour (Å) | K at 20 K (meV) | K at 300 K | K at 600 K | Force constant (N/m) | 1000 ln β at 300 K | At 600 K |
| --- | --- | --- | --- | --- | --- | --- | --- | --- |
| Na | 1 | 2.941 | 13.460 | 40.531 | 78.441 | 32 | 2.83 | 0.71 |
| Cu | 1 | 2.620 | 9.225 | 39.622 | 77.980 | 43 | 0.51 | 0.13 |
| Cu | 1 | 2.620 | 9.268 | 39.627 | 77.983 | 43 | 0.51 | 0.13 |
| Cu | 1 | 2.600 | 9.463 | 39.672 | 78.005 | 45 | 0.54 | 0.13 |
| Cu | 1 | 2.594 | 9.157 | 39.610 | 77.974 | 42 | 0.50 | 0.13 |
| Cu | 1 | 2.617 | 9.276 | 39.630 | 77.984 | 43 | 0.51 | 0.13 |
| Cu | 1 | 2.579 | 9.277 | 39.652 | 77.995 | 44 | 0.52 | 0.13 |
| Zn | 1 | 2.535 | 12.871 | 40.479 | 78.415 | 89 | 0.99 | 0.25 |
| Zn | 1 | 2.603 | 13.288 | 40.530 | 78.440 | 92 | 1.02 | 0.26 |
| Zn | 1 | 2.605 | 13.156 | 40.493 | 78.421 | 90 | 1.00 | 0.25 |
| Zn | 1 | 2.609 | 13.254 | 40.522 | 78.436 | 92 | 1.02 | 0.26 |
| Zn | 1 | 2.614 | 13.174 | 40.495 | 78.422 | 90 | 1.00 | 0.25 |
| Zn | 1 | 2.598 | 13.350 | 40.553 | 78.452 | 93 | 1.03 | 0.26 |
| Ag | 1 | 2.782 | 7.137 | 39.304 | 77.820 | 45 | 0.19 | 0.05 |
| Ag | 1 | 2.800 | 6.986 | 39.276 | 77.806 | 43 | 0.18 | 0.04 |
| Ag | 1 | 2.803 | 7.088 | 39.292 | 77.814 | 44 | 0.18 | 0.05 |
| Ag | 1 | 2.801 | 7.038 | 39.285 | 77.810 | 44 | 0.18 | 0.05 |
| Ag | 1 | 2.803 | 7.076 | 39.291 | 77.813 | 44 | 0.18 | 0.05 |
| I | 1 | 2.615 | 8.414 | 39.516 | 77.927 | 75 | 0.22 | 0.06 |
| I | 1 | 2.611 | 8.377 | 39.511 | 77.924 | 74 | 0.22 | 0.06 |
| I | 1 | 2.618 | 7.888 | 39.458 | 77.898 | 69 | 0.21 | 0.05 |
| I | 1 | 2.621 | 8.458 | 39.525 | 77.931 | 76 | 0.23 | 0.06 |
| I | 1 | 2.614 | 8.470 | 39.530 | 77.934 | 76 | 0.23 | 0.06 |
| I | 1 | 2.620 | 8.398 | 39.511 | 77.924 | 74 | 0.22 | 0.06 |
| I | 1 | 2.618 | 8.416 | 39.518 | 77.928 | 75 | 0.22 | 0.06 |
| I | 1 | 2.666 | 8.043 | 39.423 | 77.880 | 65 | 0.20 | 0.05 |
| I | 1 | 2.630 | 8.214 | 39.454 | 77.895 | 68 | 0.20 | 0.05 |
| I | 1 | 2.600 | 8.518 | 39.541 | 77.940 | 77 | 0.23 | 0.06 |
| I | 1 | 2.610 | 8.519 | 39.536 | 77.937 | 77 | 0.23 | 0.06 |
| I | 1 | 2.615 | 8.440 | 39.523 | 77.931 | 76 | 0.23 | 0.06 |
| I | 1 | 2.603 | 8.459 | 39.526 | 77.932 | 76 | 0.23 | 0.06 |
| I | 1 | 2.535 | 7.675 | 39.470 | 77.905 | 70 | 0.21 | 0.05 |
| I | 1 | 2.618 | 8.413 | 39.509 | 77.924 | 74 | 0.22 | 0.06 |
| I | 1 | 2.614 | 8.419 | 39.516 | 77.927 | 75 | 0.22 | 0.06 |
| I | 1 | 2.605 | 8.373 | 39.513 | 77.925 | 74 | 0.22 | 0.06 |
| I | 1 | 2.617 | 8.384 | 39.509 | 77.924 | 74 | 0.22 | 0.06 |
| I | 1 | 2.618 | 8.422 | 39.514 | 77.926 | 75 | 0.22 | 0.06 |
| I | 1 | 2.598 | 7.723 | 39.465 | 77.902 | 70 | 0.21 | 0.05 |
| I | 1 | 2.609 | 7.882 | 39.459 | 77.898 | 69 | 0.21 | 0.05 |
| I | 1 | 2.641 | 8.132 | 39.450 | 77.894 | 68 | 0.20 | 0.05 |
| I | 1 | 2.579 | 8.639 | 39.567 | 77.953 | 80 | 0.24 | 0.06 |
| I | 1 | 2.614 | 8.386 | 39.510 | 77.924 | 74 | 0.22 | 0.06 |

### Limits

As a test, six supercells were drawn from the harmonic phonons' own distribution of displacements, with zero-point motion. This is the rms force that the harmonic constants miss in them, as a share of the whole, at the first of 100, 300 and 600 K where it passes 40%. A large share need not shift an element's mean frequency much.

| T (K) | All atoms of S908 | Na | Cu | Zn | Ag | I |
| --- | --- | --- | --- | --- | --- | --- |
| 300 | 39% | 51% | 54% | 31% | 47% | 36% |
| 600 | 52% | 77% | 65% | 41% | 62% | 49% |

The motion is harmonic, so the peaks are symmetric. These values have no error bar of their own. In S908 52% of the rms force at 600 K isn't harmonic, so its values at that temperature and above are rough. For Cu in S908 54% of the rms force isn't harmonic at 300 K, so that element's motion is rough from there. No separate long-range electric term is added to the phonons, so the splitting of longitudinal from transverse optical modes is missing at Γ and rough near it.

## Carrier masses of NaZn6Cu6Ag5I24 (S908)

The bands are VASP's, in r²SCAN, with a Hubbard U where the polymorph has one.

The values are those of state S908, which stands for the polymorph.

### The bands

The cell, in Å, is the one relaxed in r²SCAN+rVV10, with 42 atoms. Tensors below are in its Cartesian frame, directions in square brackets are the nearest short multiples of its vectors, within 8°, and k-points are fractions of its reciprocal vectors.

```
    8.7989     0.0033     0.0058
   -4.3774    10.6294    -0.0339
   -0.2379    -0.5247    14.7842
```

The density was found in r²SCAN without spin–orbit coupling, in VASP, with plane waves to 500 eV on a 3×3×2 mesh. rVV10, which serves the forces, is left out.

VASP printed these iterations, with the energy, its change and the residuals:

```
       N       E                     dE             d eps       ncg     rms          rms(c)
DAV:   1    -0.828582448302E+03   -0.82858E+03   -0.12097E+01  8310   0.161E+01    0.748E+00
DAV:   2    -0.828294949469E+03    0.28750E+00   -0.28180E+00  7110   0.172E+01    0.522E+00
DAV:   3    -0.828316815080E+03   -0.21866E-01   -0.65801E-01  8670   0.523E+00    0.290E+00
DAV:   4    -0.828319429781E+03   -0.26147E-02   -0.77483E-02  8520   0.232E+00    0.821E-01
DAV:   5    -0.828317073250E+03    0.23565E-02   -0.44567E-02  7245   0.189E+00    0.296E-01
DAV:   6    -0.828317806809E+03   -0.73356E-03   -0.89890E-03  8790   0.387E-01    0.260E-01
DAV:   7    -0.828317672510E+03    0.13430E-03   -0.74115E-04  5940   0.143E-01    0.201E-01
DAV:   8    -0.828317597121E+03    0.75389E-04   -0.27922E-04  3825   0.179E-01    0.128E-01
DAV:   9    -0.828317499687E+03    0.97434E-04   -0.43724E-04  4830   0.185E-01    0.586E-02
DAV:  10    -0.828317520507E+03   -0.20819E-04   -0.34966E-04  4425   0.800E-02    0.446E-02
DAV:  11    -0.828317528108E+03   -0.76013E-05   -0.74880E-05  3450   0.530E-02
   1 F= -.82831753E+03 E0= -.82831753E+03  d E =-.325910E-20
```

Transport needs the bands' slopes within a few kT of each edge, which a uniform mesh smooths over where a valley is narrow. So the levels were found on a 6×4×4 mesh, and its spacing was then halved, up to three times, wherever a band bends sharply near an edge. That gave 90 distinct k-points, 52 of them on the uniform mesh. 30 valence and 6 conduction bands come within 1.2 eV of the edges, and BoltzTraP2 fitted each by a Fourier series that reaches 109 Å in real space. The density, the levels and the fit took 4007 s on 60 CPUs (Intel Xeon).

These are the levels in eV that VASP returned at those k-points, beginning with the nearest to either edge. V1 is the highest valence level and C1 the lowest conduction level.

| k | V3 | V2 | V1 | C1 | C2 | C3 |
| --- | --- | --- | --- | --- | --- | --- |
| (0, 0, 0) | 2.7144 | 2.7445 | 2.7781 | 4.9546 | 5.4101 | 5.6367 |
| (0, 0, 0.125) | 2.7077 | 2.7234 | 2.7690 | 4.9955 | 5.4381 | 5.6561 |
| (0.083, 0, −0.125) | 2.6711 | 2.7182 | 2.7680 | 5.0556 | 5.4710 | 5.6853 |
| (0.083, −0.125, 0) | 2.6725 | 2.7275 | 2.7664 | 5.0428 | 5.4574 | 5.6527 |
| (0.083, 0, 0) | 2.6836 | 2.7381 | 2.7660 | 5.0159 | 5.4371 | 5.6674 |
| (0.083, 0, −0.25) | 2.6335 | 2.6846 | 2.7626 | 5.1612 | 5.5485 | 5.7166 |
| (0, 0.125, 0) | 2.6997 | 2.7120 | 2.7611 | 5.0311 | 5.4661 | 5.5964 |
| (0.083, −0.125, 0.125) | 2.6679 | 2.7059 | 2.7596 | 5.0808 | 5.4906 | 5.6760 |
| (0, 0, 0.25) | 2.6573 | 2.6907 | 2.7574 | 5.1072 | 5.5141 | 5.6903 |
| (0, 0.125, −0.125) | 2.6789 | 2.7080 | 2.7572 | 5.0688 | 5.5054 | 5.6246 |
| (0.083, −0.125, −0.125) | 2.6563 | 2.7262 | 2.7572 | 5.0794 | 5.4756 | 5.6630 |
| (0.083, 0, 0.125) | 2.6725 | 2.7267 | 2.7553 | 5.0528 | 5.4559 | 5.6834 |
| (0.083, 0, −0.375) | 2.6149 | 2.6618 | 2.7540 | 5.3073 | 5.6248 | 5.6737 |
| (0.083, −0.125, 0.25) | 2.6169 | 2.6860 | 2.7516 | 5.1816 | 5.5658 | 5.7185 |
| (0.083, 0, 0.25) | 2.6405 | 2.6925 | 2.7482 | 5.1573 | 5.5218 | 5.7098 |
| (0.167, −0.125, 0) | 2.6149 | 2.7268 | 2.7472 | 5.1588 | 5.4992 | 5.7572 |
| (0, 0, 0.375) | 2.6274 | 2.6673 | 2.7470 | 5.2623 | 5.5882 | 5.6445 |
| (0, 0.125, −0.25) | 2.6240 | 2.6969 | 2.7467 | 5.1699 | 5.5851 | 5.6794 |
| (0.083, 0.125, 0) | 2.6641 | 2.6897 | 2.7465 | 5.1317 | 5.5211 | 5.6132 |
| (0.167, −0.125, 0.125) | 2.6125 | 2.7038 | 2.7461 | 5.1926 | 5.5230 | 5.7702 |
| (0.083, 0, 0.5) | 2.6077 | 2.6664 | 2.7454 | 5.4308 | 5.5292 | 5.7008 |
| (0.083, −0.125, 0.375) | 2.6009 | 2.6704 | 2.7434 | 5.3198 | 5.6449 | 5.6961 |
| (0.083, 0, 0.375) | 2.6219 | 2.6751 | 2.7432 | 5.3056 | 5.6003 | 5.6561 |
| (0, 0, 0.5) | 2.6351 | 2.6548 | 2.7421 | 5.3935 | 5.4923 | 5.6927 |
| (0.083, −0.125, −0.25) | 2.6445 | 2.6941 | 2.7418 | 5.1835 | 5.5399 | 5.6831 |
| (0.167, 0, −0.25) | 2.6091 | 2.6643 | 2.7417 | 5.3098 | 5.6244 | 5.7669 |
| (0.167, 0, −0.125) | 2.6107 | 2.6975 | 2.7410 | 5.2169 | 5.5519 | 5.7560 |
| (0.167, −0.25, 0) | 2.6045 | 2.6849 | 2.7398 | 5.2676 | 5.5808 | 5.7075 |
| (0.167, 0, 0) | 2.6201 | 2.7185 | 2.7395 | 5.1780 | 5.5132 | 5.7480 |
| (0.083, 0.125, −0.125) | 2.6514 | 2.6821 | 2.7394 | 5.1690 | 5.5646 | 5.6396 |
| (0.167, 0, 0.5) | 2.5863 | 2.6640 | 2.7384 | 5.5255 | 5.6254 | 5.7222 |
| (0.167, 0, 0.25) | 2.6421 | 2.6892 | 2.7372 | 5.2847 | 5.5639 | 5.7787 |
| (0, 0.25, 0) | 2.6209 | 2.6873 | 2.7371 | 5.2175 | 5.5046 | 5.6187 |
| (0.167, 0, 0.125) | 2.6323 | 2.7164 | 2.7369 | 5.2021 | 5.5175 | 5.7609 |
| (0, 0.125, −0.375) | 2.5882 | 2.6773 | 2.7361 | 5.3070 | 5.6539 | 5.6987 |
| (0.083, −0.125, 0.5) | 2.6037 | 2.6633 | 2.7359 | 5.4436 | 5.5465 | 5.7098 |
| (0, 0.125, 0.125) | 2.6892 | 2.7131 | 2.7346 | 5.0698 | 5.4792 | 5.6065 |
| (0.083, −0.125, −0.375) | 2.6262 | 2.6638 | 2.7345 | 5.3320 | 5.6059 | 5.6503 |
| (0.167, −0.25, −0.25) | 2.6271 | 2.6815 | 2.7255 | 5.3637 | 5.6203 | 5.7338 |
| (0.25, −0.125, 0.125) | 2.6109 | 2.6853 | 2.7254 | 5.3622 | 5.5960 | 5.8708 |
| (0, 0.125, 0.5) | 2.6001 | 2.6561 | 2.7250 | 5.4315 | 5.5408 | 5.7047 |
| (0.25, −0.125, 0) | 2.5943 | 2.6987 | 2.7246 | 5.3406 | 5.5864 | 5.8668 |
| (0.167, 0.125, 0) | 2.6087 | 2.6637 | 2.7235 | 5.3151 | 5.6121 | 5.6961 |
| (0, 0.125, 0.375) | 2.6193 | 2.6507 | 2.7158 | 5.3288 | 5.5855 | 5.6398 |
| (0, 0.125, 0.25) | 2.6659 | 2.6742 | 2.7126 | 5.1772 | 5.5395 | 5.6351 |
| (0.167, −0.25, 0.25) | 2.5654 | 2.6474 | 2.7125 | 5.3888 | 5.6849 | 5.7547 |
| (0.167, 0.125, −0.125) | 2.6029 | 2.6453 | 2.7100 | 5.3552 | 5.6565 | 5.7161 |
| (0.25, 0, 0) | 2.5922 | 2.6850 | 2.7069 | 5.3922 | 5.6243 | 5.8479 |
| (0.167, −0.25, 0.5) | 2.5904 | 2.6362 | 2.7048 | 5.5784 | 5.6735 | 5.7469 |
| (0.167, 0.25, 0) | 2.5997 | 2.6173 | 2.7036 | 5.4983 | 5.6243 | 5.7713 |
| (0, 0.25, −0.25) | 2.5908 | 2.6831 | 2.7029 | 5.3321 | 5.6024 | 5.7177 |
| (0.25, 0, −0.125) | 2.5797 | 2.6651 | 2.7028 | 5.4346 | 5.6676 | 5.8370 |
| (0.333, −0.25, 0.5) | 2.5861 | 2.6242 | 2.6998 | 5.7067 | 5.8070 | 5.8242 |
| (0.167, 0.5, 0) | 2.5935 | 2.6377 | 2.6964 | 5.5497 | 5.6739 | 5.7647 |
| (0.333, −0.25, −0.25) | 2.6073 | 2.6597 | 2.6929 | 5.5875 | 5.7300 | 5.9191 |
| (0.333, −0.25, 0) | 2.5775 | 2.6572 | 2.6910 | 5.5603 | 5.7192 | 5.9377 |
| (0.333, −0.25, 0.25) | 2.5900 | 2.6208 | 2.6887 | 5.6395 | 5.7755 | 5.8826 |
| (0.167, 0.25, 0.25) | 2.5538 | 2.6168 | 2.6866 | 5.5579 | 5.6643 | 5.7592 |
| (0.167, 0.5, −0.25) | 2.5729 | 2.5996 | 2.6861 | 5.5985 | 5.7285 | 5.8045 |
| (0, 0.5, 0) | 2.6336 | 2.6454 | 2.6859 | 5.3729 | 5.5900 | 5.6606 |
| (0.333, 0.5, −0.25) | 2.5576 | 2.5950 | 2.6807 | 5.7412 | 5.8416 | 5.9007 |
| (0, 0.25, 0.25) | 2.6299 | 2.6574 | 2.6794 | 5.3435 | 5.5479 | 5.6569 |
| (0.333, 0, 0.25) | 2.5886 | 2.6480 | 2.6782 | 5.5820 | 5.7119 | 5.9570 |
| (0, 0.25, 0.5) | 2.5746 | 2.6478 | 2.6778 | 5.5288 | 5.6435 | 5.6905 |
| (0.333, 0, 0.5) | 2.5795 | 2.6076 | 2.6773 | 5.6695 | 5.7737 | 5.9095 |
| (0.333, 0, 0) | 2.5635 | 2.6423 | 2.6721 | 5.6065 | 5.7515 | 5.9261 |
| (0.333, 0, −0.25) | 2.5729 | 2.6080 | 2.6630 | 5.7138 | 5.8256 | 5.8670 |
| (0.167, 0.25, −0.25) | 2.5876 | 2.6074 | 2.6568 | 5.5960 | 5.6893 | 5.8235 |
| (0, 0.5, 0.25) | 2.5940 | 2.6281 | 2.6566 | 5.4519 | 5.6700 | 5.7307 |
| (0.333, 0.5, 0) | 2.5765 | 2.5958 | 2.6559 | 5.7795 | 5.8842 | 5.8984 |
| (0.333, 0.25, 0.25) | 2.5524 | 2.5916 | 2.6491 | 5.7799 | 5.8774 | 5.9165 |
| (0, 0.5, 0.5) | 2.5650 | 2.5999 | 2.6488 | 5.5676 | 5.6792 | 5.8054 |
| (0.5, 0.25, 0) | 2.5470 | 2.6031 | 2.6483 | 5.8208 | 5.9184 | 6.0216 |
| (0.167, 0.5, 0.25) | 2.5871 | 2.6298 | 2.6409 | 5.6150 | 5.7429 | 5.8084 |
| (0.5, 0.25, −0.25) | 2.5510 | 2.6066 | 2.6377 | 5.7993 | 5.9003 | 5.9730 |
| (0.333, 0.25, −0.25) | 2.5649 | 2.5953 | 2.6366 | 5.8046 | 5.8839 | 5.9660 |
| (0.333, 0.25, 0) | 2.5928 | 2.5955 | 2.6352 | 5.8123 | 5.9066 | 5.9300 |
| (0.5, 0.25, 0.25) | 2.5543 | 2.6066 | 2.6348 | 5.8207 | 5.9113 | 5.9535 |
| (0.333, 0.5, 0.5) | 2.5628 | 2.5872 | 2.6334 | 5.7599 | 5.8513 | 5.9279 |
| (0.5, 0.25, 0.5) | 2.5455 | 2.5984 | 2.6331 | 5.8005 | 5.8925 | 5.9177 |
| (0.5, 0.5, 0.5) | 2.5754 | 2.5870 | 2.6306 | 5.7325 | 5.8220 | 5.9785 |
| (0.167, 0.25, 0.5) | 2.5531 | 2.5999 | 2.6296 | 5.6734 | 5.7728 | 5.7947 |
| (0.5, 0, 0.5) | 2.5598 | 2.5956 | 2.6244 | 5.6933 | 5.7874 | 6.0369 |
| (0.5, 0, 0) | 2.5407 | 2.5877 | 2.6240 | 5.8398 | 5.9229 | 5.9670 |
| (0.5, 0, 0.25) | 2.5488 | 2.5954 | 2.6227 | 5.7529 | 5.8434 | 6.0076 |
| (0.5, 0.5, 0.25) | 2.5531 | 2.6028 | 2.6226 | 5.7830 | 5.8732 | 5.9633 |
| (0.333, 0.5, 0.25) | 2.5713 | 2.5993 | 2.6212 | 5.7989 | 5.8862 | 5.9197 |
| (0.167, 0.5, 0.5) | 2.5595 | 2.5912 | 2.6147 | 5.6775 | 5.7878 | 5.8480 |
| (0.5, 0.5, 0) | 2.5424 | 2.6033 | 2.6147 | 5.8506 | 5.9225 | 5.9763 |
| (0.333, 0.25, 0.5) | 2.5565 | 2.5867 | 2.6129 | 5.7769 | 5.8655 | 5.9377 |

BoltzTraP2 returned 2.7781 eV for the valence band's top and 4.9546 eV for the conduction band's bottom. Their difference is a gap of 2.176 eV, against 2.135 eV in the run that relaxed the cell, which had rVV10 and other settings. A semilocal gap is too narrow, and a hybrid functional widens it by mixing in exact exchange. In separate runs in our DFT code, the dielectric-dependent hybrid of r²SCAN made this state's gap 1.613 eV wider than r²SCAN did, so for transport the two sides were moved that much further apart. That matters only for carriers that heat excites across it, and leaves the masses as they are.

A series can swing between its points, so 28 further k-points beside the edges were calculated and kept out of the fit:

| k | V1 calculated | V1 fitted | C1 calculated | C1 fitted |
| --- | --- | --- | --- | --- |
| (0.012, −0.007, 0.011) | 2.7777 | 2.7778 | 4.9560 | 4.9560 |
| (0.009, 0.039, −0.028) | 2.7755 | 2.7757 | 4.9670 | 4.9664 |
| (−0.032, 0.024, 0.071) | 2.7744 | 2.7746 | 4.9763 | 4.9759 |
| (−0.059, 0.102, −0.057) | 2.7688 | 2.7689 | 5.0170 | 5.0165 |
| (0.012, −0.007, 0.261) | 2.7561 | 2.7562 | 5.1200 | 5.1189 |
| (0.009, 0.039, 0.222) | 2.7478 | 2.7477 | 5.0870 | 5.0878 |
| (−0.032, 0.024, 0.321) | 2.7520 | 2.7518 | 5.1997 | 5.1944 |
| (−0.059, 0.102, 0.193) | 2.7474 | 2.7482 | 5.0991 | 5.1000 |
| (0.012, −0.007, −0.489) | 2.7422 | 2.7423 | 5.3923 | 5.3928 |
| (0.009, 0.039, 0.472) | 2.7393 | 2.7396 | 5.3900 | 5.3900 |
| (−0.032, 0.024, −0.429) | 2.7443 | 2.7446 | 5.3362 | 5.3448 |
| (−0.059, 0.102, 0.443) | 2.7352 | 2.7358 | 5.3935 | 5.3944 |
| (0.012, 0.243, 0.011) | 2.7367 | 2.7362 | 5.2161 | 5.2170 |
| (0.009, 0.289, −0.028) | 2.7245 | 2.7263 | 5.2914 | 5.2773 |
| (−0.032, 0.274, 0.071) | 2.7355 | 2.7253 | 5.2498 | 5.2438 |
| (−0.059, 0.352, −0.057) | 2.7168 | 2.7146 | 5.3633 | 5.3303 |
| (0.178, −0.007, 0.011) | 2.7359 | 2.7360 | 5.2010 | 5.2011 |
| (0.175, 0.039, −0.028) | 2.7308 | 2.7310 | 5.2362 | 5.2344 |
| (0.135, 0.024, 0.071) | 2.7432 | 2.7438 | 5.1315 | 5.1318 |
| (0.108, 0.102, −0.057) | 2.7427 | 2.7434 | 5.1580 | 5.1559 |
| (0.178, −0.007, −0.239) | 2.7386 | 2.7387 | 5.3219 | 5.3217 |
| (0.175, 0.039, −0.278) | 2.7258 | 2.7249 | 5.3879 | 5.3930 |
| (0.135, 0.024, −0.179) | 2.7479 | 2.7479 | 5.1991 | 5.1985 |
| (0.108, 0.102, −0.307) | 2.7279 | 2.7243 | 5.3356 | 5.3468 |
| (0.178, −0.257, 0.011) | 2.7346 | 2.7360 | 5.2936 | 5.2939 |
| (0.175, −0.211, −0.028) | 2.7423 | 2.7433 | 5.2345 | 5.2339 |
| (0.135, −0.226, 0.071) | 2.7412 | 2.7432 | 5.2125 | 5.2122 |
| (0.108, −0.148, −0.057) | 2.7613 | 2.7601 | 5.0915 | 5.0913 |

Over all the bands, weighted by how near each level is to its edge, the root mean square miss is 3.0 meV. The series doesn't overshoot the calculated edges.

### Valleys and band edges

A valley is a minimum of a band's distance from the gap. Minima with a barrier of under 15 meV between them count as one valley, which is placed at a point of symmetry if it holds one, and its depth is that of its lowest point. These lie within 0.3 eV of their edge. Copies are those that symmetry makes, less any that are joined in that way, and more copies or bands hold more carriers at the same energy.

| Carriers | k | Depth (eV) | Copies | Bands |
| --- | --- | --- | --- | --- |
| holes | (0, 0, 0) | 0.000 | 1 | 1 |
| holes | (0, 0, 0) | 0.034 | 1 | 1 |
| holes | (0, 0, 0) | 0.063 | 1 | 1 |
| holes | (0, 0.5, 0) | 0.145 | 1 | 1 |
| holes | (0.021, 0.056, 0.25) | 0.167 | 2 | 1 |
| holes | (0, 0.5, 0) | 0.177 | 1 | 1 |
| holes | (0, 0, 0) | 0.224 | 1 | 1 |
| holes | (0, 0, 0) | 0.241 | 1 | 1 |
| holes | (0, 0, 0) | 0.259 | 1 | 1 |
| holes | (0.5, 0.5, 0.5) | 0.267 | 1 | 1 |
| electrons | (0, 0, 0) | 0.000 | 1 | 1 |

The highest valence band is 0.17 eV wide among the calculated points, and the lowest conduction band 0.90 eV.

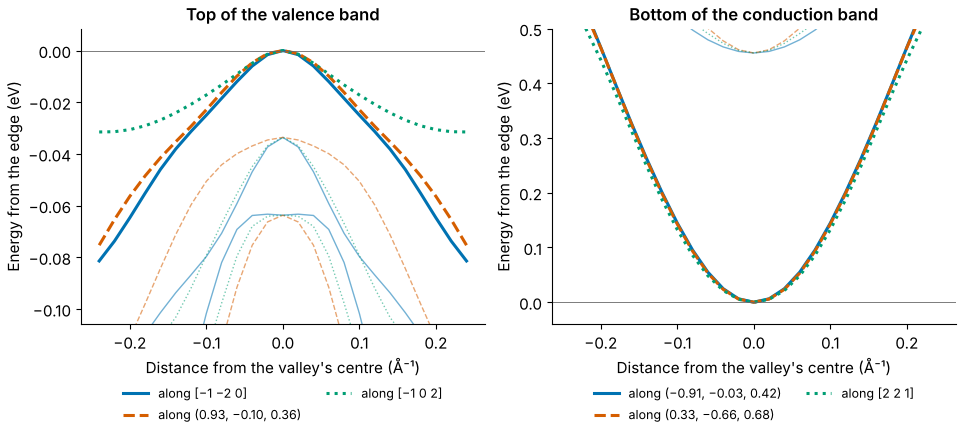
The interpolated bands of NaZn6Cu6Ag5I24 (S908) near each edge, in r²SCAN, along the three principal axes of that side's conductivity. Thick lines are the band at the edge, and thin ones any of the next three that come into view. The two panels have their own scales.

The band at the holes' edge, in eV from that edge, through k = (0, 0, 0):

| Distance (Å⁻¹) | Along [−1 −2 0] | Along (0.93, −0.10, 0.36) | Along [−1 0 2] |
| --- | --- | --- | --- |
| −0.24 | −0.0814 | −0.0753 | −0.0315 |
| −0.22 | −0.0737 | −0.0654 | −0.0314 |
| −0.20 | −0.0647 | −0.0564 | −0.0306 |
| −0.18 | −0.0552 | −0.0485 | −0.0291 |
| −0.16 | −0.0460 | −0.0415 | −0.0269 |
| −0.14 | −0.0381 | −0.0353 | −0.0241 |
| −0.12 | −0.0313 | −0.0293 | −0.0208 |
| −0.10 | −0.0250 | −0.0229 | −0.0172 |
| −0.08 | −0.0185 | −0.0162 | −0.0133 |
| −0.06 | −0.0120 | −0.0099 | −0.0091 |
| −0.04 | −0.0060 | −0.0047 | −0.0049 |
| −0.02 | −0.0016 | −0.0012 | −0.0014 |
| 0.00 | 0.0000 | 0.0000 | 0.0000 |
| 0.02 | −0.0016 | −0.0012 | −0.0014 |
| 0.04 | −0.0060 | −0.0047 | −0.0049 |
| 0.06 | −0.0120 | −0.0099 | −0.0091 |
| 0.08 | −0.0185 | −0.0162 | −0.0133 |
| 0.10 | −0.0250 | −0.0229 | −0.0172 |
| 0.12 | −0.0313 | −0.0293 | −0.0208 |
| 0.14 | −0.0381 | −0.0353 | −0.0241 |
| 0.16 | −0.0460 | −0.0415 | −0.0269 |
| 0.18 | −0.0552 | −0.0485 | −0.0291 |
| 0.20 | −0.0647 | −0.0564 | −0.0306 |
| 0.22 | −0.0737 | −0.0654 | −0.0314 |
| 0.24 | −0.0814 | −0.0753 | −0.0315 |

Its rise is its mean move away from the gap at ±0.04 Å⁻¹, and a parabola has m/mₑ = 3.81 eV Å² × k² over that rise. These masses are the fitted series' at this one point, and the next section's average over all the warm carriers.

| Along | Rise (meV) | Mass (mₑ) |
| --- | --- | --- |
| [−1 −2 0] | 6.00 | 1.0 |
| (0.93, −0.10, 0.36) | 4.70 | 1.3 |
| [−1 0 2] | 4.90 | 1.2 |

The band at the electrons' edge, in eV from that edge, through k = (0, 0, 0):

| Distance (Å⁻¹) | Along (−0.91, −0.03, 0.42) | Along (0.33, −0.66, 0.68) | Along [2 2 1] |
| --- | --- | --- | --- |
| −0.24 | 0.5990 | 0.5843 | 0.5524 |
| −0.22 | 0.5344 | 0.5297 | 0.5014 |
| −0.20 | 0.4659 | 0.4653 | 0.4431 |
| −0.18 | 0.3961 | 0.3957 | 0.3795 |
| −0.16 | 0.3276 | 0.3260 | 0.3136 |
| −0.14 | 0.2622 | 0.2601 | 0.2487 |
| −0.12 | 0.2009 | 0.1989 | 0.1876 |
| −0.10 | 0.1447 | 0.1427 | 0.1327 |
| −0.08 | 0.0954 | 0.0934 | 0.0858 |
| −0.06 | 0.0549 | 0.0531 | 0.0484 |
| −0.04 | 0.0247 | 0.0235 | 0.0214 |
| −0.02 | 0.0062 | 0.0058 | 0.0053 |
| 0.00 | 0.0000 | 0.0000 | 0.0000 |
| 0.02 | 0.0062 | 0.0058 | 0.0053 |
| 0.04 | 0.0247 | 0.0235 | 0.0214 |
| 0.06 | 0.0549 | 0.0531 | 0.0484 |
| 0.08 | 0.0954 | 0.0934 | 0.0858 |
| 0.10 | 0.1447 | 0.1427 | 0.1327 |
| 0.12 | 0.2009 | 0.1989 | 0.1876 |
| 0.14 | 0.2622 | 0.2601 | 0.2487 |
| 0.16 | 0.3276 | 0.3260 | 0.3136 |
| 0.18 | 0.3961 | 0.3957 | 0.3795 |
| 0.20 | 0.4659 | 0.4653 | 0.4431 |
| 0.22 | 0.5344 | 0.5297 | 0.5014 |
| 0.24 | 0.5990 | 0.5843 | 0.5524 |

Its rises and masses are found in the same way.

| Along | Rise (meV) | Mass (mₑ) |
| --- | --- | --- |
| (−0.91, −0.03, 0.42) | 24.70 | 0.25 |
| (0.33, −0.66, 0.68) | 23.50 | 0.26 |
| [2 2 1] | 21.40 | 0.28 |

### Effective masses

The mass that counts for conduction averages over every valley and band that the carriers occupy. With one time τ between collisions, σ = ne²τ/m, so the calculated σ/τ and n give the tensor 1/m without any knowledge of τ.

For holes at 300 K, BoltzTraP2 returned these densities and conductivities, with σ/τ in 10¹⁶ S/(m s):

| Fermi level into the band (eV) | Holes per cm³ | xx | xy | xz | yy | yz | zz |
| --- | --- | --- | --- | --- | --- | --- | --- |
| −0.240 | 1.04×10¹⁶ | 0.0102 | 0.0009 | 0.0010 | 0.0168 | −0.0005 | 0.0077 |
| −0.220 | 2.26×10¹⁶ | 0.0221 | 0.0019 | 0.0022 | 0.0365 | −0.0010 | 0.0166 |
| −0.200 | 4.90×10¹⁶ | 0.0479 | 0.0042 | 0.0049 | 0.0791 | −0.0021 | 0.0360 |
| −0.180 | 1.06×10¹⁷ | 0.1038 | 0.0091 | 0.0106 | 0.1715 | −0.0046 | 0.0780 |
| −0.160 | 2.30×10¹⁷ | 0.2249 | 0.0197 | 0.0229 | 0.3717 | −0.0100 | 0.1690 |
| −0.140 | 4.99×10¹⁷ | 0.4872 | 0.0426 | 0.0495 | 0.8050 | −0.0218 | 0.3661 |
| −0.120 | 1.08×10¹⁸ | 1.0546 | 0.0919 | 0.1071 | 1.7417 | −0.0475 | 0.7922 |
| −0.100 | 2.34×10¹⁸ | 2.2786 | 0.1978 | 0.2306 | 3.7610 | −0.1038 | 1.7113 |
| −0.080 | 5.03×10¹⁸ | 4.9059 | 0.4222 | 0.4932 | 8.0855 | −0.2290 | 3.6820 |
| −0.060 | 1.08×10¹⁹ | 10.4826 | 0.8853 | 1.0388 | 17.2229 | −0.5136 | 7.8575 |
| −0.040 | 2.28×10¹⁹ | 22.0609 | 1.7920 | 2.1241 | 36.0074 | −1.1805 | 16.4965 |
| −0.020 | 4.69×10¹⁹ | 45.1251 | 3.3937 | 4.1153 | 72.6579 | −2.7683 | 33.6100 |
| 0.000 | 9.27×10¹⁹ | 88.0316 | 5.7442 | 7.3341 | 138.0340 | −6.3735 | 65.2281 |

Between those rows, the 1.0×10¹⁷ holes per cm³ of a net doping of 10¹⁷ have this σ/τ, in the same unit:

```
    0.0977     0.0085     0.0099
    0.0085     0.1614    -0.0044
    0.0099    -0.0044     0.0734
```

Dividing by ne²/mₑ = 0.2818, also in that unit, gives 1/m in 1/mₑ:

```
    0.347     0.030     0.035
    0.030     0.573    -0.015
    0.035    -0.015     0.260
```

Its principal masses are 1.7 along [1 2 0], 2.8 along (0.93, −0.10, 0.36) and 4.1 along [−1 0 2]. The conductivity mass of grains side by side is their harmonic mean, 2.54 mₑ. The Fermi level lies 0.182 eV from the edge, inside the gap, where one parabolic band of free electrons would hold 2.23×10¹⁶ per cm³. The density-of-states mass is therefore (1.00×10¹⁷/2.23×10¹⁶)^(2/3) = 2.72 mₑ.

With four different tenths of the k-points left out of the fit, though never the two at the edges, the conductivity mass is 2.588, 2.570, 2.562 and 2.573. Its largest change, 0.044 mₑ, is taken as the error from the sampling.

For electrons at 300 K, BoltzTraP2 returned these densities and conductivities, with σ/τ in 10¹⁶ S/(m s):

| Fermi level into the band (eV) | Electrons per cm³ | xx | xy | xz | yy | yz | zz |
| --- | --- | --- | --- | --- | --- | --- | --- |
| −0.150 | 1.03×10¹⁶ | 0.1118 | −0.0018 | −0.0025 | 0.1047 | −0.0042 | 0.1070 |
| −0.130 | 2.24×10¹⁶ | 0.2420 | −0.0038 | −0.0055 | 0.2267 | −0.0092 | 0.2316 |
| −0.110 | 4.84×10¹⁶ | 0.5232 | −0.0082 | −0.0118 | 0.4900 | −0.0199 | 0.5006 |
| −0.090 | 1.04×10¹⁷ | 1.1274 | −0.0177 | −0.0254 | 1.0559 | −0.0428 | 1.0789 |
| −0.070 | 2.23×10¹⁷ | 2.4133 | −0.0378 | −0.0544 | 2.2607 | −0.0917 | 2.3098 |
| −0.050 | 4.72×10¹⁷ | 5.0955 | −0.0796 | −0.1147 | 4.7750 | −0.1938 | 4.8787 |
| −0.030 | 9.73×10¹⁷ | 10.4783 | −0.1623 | −0.2353 | 9.8269 | −0.3988 | 10.0393 |
| −0.010 | 1.92×10¹⁸ | 20.5795 | −0.3138 | −0.4603 | 19.3277 | −0.7843 | 19.7394 |
| +0.010 | 3.54×10¹⁸ | 37.7494 | −0.5612 | −0.8404 | 35.5351 | −1.4410 | 36.2601 |
| +0.030 | 6.03×10¹⁸ | 63.7013 | −0.9122 | −1.4124 | 60.1509 | −2.4330 | 61.2550 |
| +0.050 | 9.48×10¹⁸ | 98.8104 | −1.3451 | −2.1832 | 93.6311 | −3.7630 | 94.9953 |
| +0.070 | 1.39×10¹⁹ | 142.3730 | −1.8108 | −3.1335 | 135.3810 | −5.3779 | 136.5730 |
| +0.090 | 1.92×10¹⁹ | 193.3100 | −2.2433 | −4.2432 | 184.3610 | −7.2079 | 184.6410 |
| +0.110 | 2.54×10¹⁹ | 250.6490 | −2.5776 | −5.5191 | 239.4800 | −9.2098 | 238.0160 |
| +0.130 | 3.24×10¹⁹ | 313.6620 | −2.7512 | −6.9805 | 299.7250 | −11.3786 | 295.9560 |
| +0.150 | 4.03×10¹⁹ | 381.8310 | −2.7134 | −8.6267 | 364.1650 | −13.7154 | 358.2060 |

Between those rows, the 1.0×10¹⁷ electrons per cm³ of a net doping of 10¹⁷ have this σ/τ, in the same unit:

```
    1.0812    -0.0170    -0.0244
   -0.0170     1.0126    -0.0411
   -0.0244    -0.0411     1.0346
```

Dividing by ne²/mₑ = 0.2818, also in that unit, gives 1/m in 1/mₑ:

```
    3.837    -0.060    -0.087
   -0.060     3.593    -0.146
   -0.087    -0.146     3.672
```

Its principal masses are 0.26 along (0.92, 0.01, −0.40), 0.27 along (0.31, −0.66, 0.69) and 0.29 along [2 2 1]. The conductivity mass of grains side by side is their harmonic mean, 0.270 mₑ. The Fermi level lies 0.091 eV from the edge, inside the gap, where one parabolic band of free electrons would hold 7.32×10¹⁷ per cm³. The density-of-states mass is therefore (1.00×10¹⁷/7.32×10¹⁷)^(2/3) = 0.265 mₑ.

With four different tenths of the k-points left out of the fit, though never the two at the edges, the conductivity mass is 0.2704, 0.2695, 0.2707 and 0.2709. Its largest change, 7.2×10⁻⁴ mₑ, is taken as the error from the sampling. BoltzTraP2's four fits and sums, for both carriers, took 15 s on 4 CPUs (Intel Xeon @ 2.80GHz).

Hotter carriers reach further from the edge, where a band is no longer a parabola and other valleys begin:

| Carriers | T (K) | Lightest | Middle | Heaviest | Conductivity mass | Density-of-states mass |
| --- | --- | --- | --- | --- | --- | --- |
| holes | 300 | 1.73 | 2.80 | 4.07 | 2.54 | 2.72 |
| holes | 600 | 3.59 | 4.58 | 6.61 | 4.63 | 3.50 |
| holes | 900 | 6.52 | 7.32 | 10.8 | 7.84 | 4.02 |
| electrons | 300 | 0.258 | 0.265 | 0.289 | 0.270 | 0.265 |
| electrons | 600 | 0.280 | 0.289 | 0.314 | 0.294 | 0.274 |
| electrons | 900 | 0.308 | 0.325 | 0.356 | 0.329 | 0.290 |

### The undoped crystal

A band holds carriers as N = 2(m kT/2πħ²)^(3/2) levels at its edge would, with m the density-of-states mass above. Heat then excites nᵢ = √(N_c N_v) exp(−E_g/2kT) of each kind. The gap is 2.176 + 1.613 = 3.789 eV, with the correction from the dielectric-dependent hybrid of r²SCAN, and is kept at its value for atoms at rest.

| T (K) | N_c (per cm³) | N_v (per cm³) | E_g/2kT | nᵢ (per cm³) | Fermi level above the valence top (eV) |
| --- | --- | --- | --- | --- | --- |
| 300 | 3.43×10¹⁸ | 1.12×10²⁰ | 73.29 | 2.90×10⁻¹³ | 1.940 |
| 600 | 1.02×10¹⁹ | 4.65×10²⁰ | 36.65 | 8370 | 1.994 |
| 900 | 2.04×10¹⁹ | 1.05×10²¹ | 24.43 | 3.60×10⁹ | 2.048 |

### The Hall effect

With one kind of carrier alone, a Hall measurement gives n/r in place of the carriers' density n. With one time between collisions, the factor r is 1 for a single parabolic band, and departs from it where bands are warped or where light and heavy carriers conduct together. The sums were taken on a mesh of 63×45×33. For each carrier, S is the sum of v²(−∂f/∂E) along an axis, in 1/mₑ, and A is that of the slopes times the band's curvature in the plane of two axes, in 1/mₑ². For a field along axis 3, r₃ = A₁₂/(S₁S₂), and likewise for the others. None is given where the carriers would have to move along an axis with a mass over 3, since they would hop. A time that changes with energy would raise r. The fit and these sums took 15 s on 16 CPUs (Intel Xeon @ 2.80GHz).

For holes, axes 1, 2 and 3 lie along [−1 −2 0], (0.93, −0.10, 0.36) and [−1 0 2].

| T (K) | Per cm³ | S₁ | S₂ | S₃ | A₂₃ | A₁₃ | A₁₂ | r₃ |
| --- | --- | --- | --- | --- | --- | --- | --- | --- |
| 300 | 10¹⁷ | 0.5769 | 0.3566 | 0.2458 | 0.08877 | 0.06519 | 0.1803 | 0.88 |
| 300 | 10¹⁹ | 0.5718 | 0.3550 | 0.2449 | 0.08855 | 0.06448 | 0.1781 | 0.88 |
| 300 | 10²⁰ | 0.5284 | 0.3432 | 0.2385 | 0.08848 | 0.06014 | 0.1620 | 0.89 |
| 600 | 10¹⁷ | 0.2786 | 0.2170 | 0.1525 | 0.05833 | 0.03241 | 0.08187 | 1.35 |
| 600 | 10¹⁹ | 0.2771 | 0.2163 | 0.1520 | 0.05818 | 0.03224 | 0.08136 | 1.36 |
| 600 | 10²⁰ | 0.2637 | 0.2099 | 0.1477 | 0.05675 | 0.03077 | 0.07698 | 1.39 |
| 900 | 10¹⁷ | 0.1531 | 0.1355 | 0.09412 | 0.03437 | 0.01748 | 0.04186 | 2.02 |
| 900 | 10¹⁹ | 0.1525 | 0.1351 | 0.09388 | 0.03428 | 0.01742 | 0.04168 | 2.02 |
| 900 | 10²⁰ | 0.1475 | 0.1321 | 0.09176 | 0.03343 | 0.01684 | 0.04008 | 2.06 |

For electrons, axes 1, 2 and 3 lie along (−0.92, 0.00, 0.39), [0 −1 1] and [2 2 1].

| T (K) | Per cm³ | S₁ | S₂ | S₃ | A₂₃ | A₁₃ | A₁₂ | r₁ | r₂ | r₃ |
| --- | --- | --- | --- | --- | --- | --- | --- | --- | --- | --- |
| 300 | 10¹⁷ | 3.874 | 3.771 | 3.452 | 13.04 | 13.39 | 14.64 | 1.00 | 1.00 | 1.00 |
| 300 | 10¹⁹ | 3.730 | 3.655 | 3.360 | 12.31 | 12.56 | 13.67 | 1.00 | 1.00 | 1.00 |
| 300 | 10²⁰ | 3.017 | 2.852 | 2.634 | 7.453 | 7.930 | 8.545 | 0.99 | 1.00 | 0.99 |
| 600 | 10¹⁷ | 3.568 | 3.463 | 3.189 | 11.17 | 11.49 | 12.47 | 1.01 | 1.01 | 1.01 |
| 600 | 10¹⁹ | 3.472 | 3.363 | 3.103 | 10.56 | 10.89 | 11.79 | 1.01 | 1.01 | 1.01 |
| 600 | 10²⁰ | 2.920 | 2.689 | 2.443 | 6.683 | 7.209 | 7.868 | 1.02 | 1.01 | 1.00 |
| 900 | 10¹⁷ | 3.243 | 3.072 | 2.814 | 9.070 | 9.464 | 10.29 | 1.05 | 1.04 | 1.03 |
| 900 | 10¹⁹ | 3.173 | 2.989 | 2.735 | 8.613 | 9.020 | 9.804 | 1.05 | 1.04 | 1.03 |
| 900 | 10²⁰ | 2.702 | 2.383 | 2.127 | 5.553 | 6.091 | 6.732 | 1.10 | 1.06 | 1.05 |

### Limits

A mass's error bar is its largest change when a tenth of the k-points is left out of the fit. That covers the sampling alone, and not the functional or the model. Along [−1 0 2] the holes' mass is over 3, so their motion that way would be by hopping, and band transport's values along it aren't to be believed. Spin–orbit coupling is left out of S908, though heavy elements make up much of a band edge in the run that relaxed the cell, so that side's mass is uncertain. No Boltzmann mobility is given. It would need the static permittivity and the elastic constants of this cell from DFT. Whether the crystal can be doped is a question for its defects.

## Thermoelectric transport in NaZn6Cu6Ag5I24 (S908)

The bands are VASP's, in r²SCAN, with a Hubbard U where the polymorph has one.

The values are those of state S908, which stands for the polymorph. The bands, and any rates of scattering, are those of the calculation of the carriers.

### From the bands alone

The Seebeck coefficient S is the mean entropy that a carrier takes with it, over its charge. It depends on how the time between collisions changes with energy, and not on its size, so with few carriers, all of one kind, the bands nearly settle it. Rigid bands are filled to each doping. Two simple models show how much it hangs on the scattering: one time for all carriers, and a rate in proportion to the density of states, as sound waves give. σ/τ is the conductivity for each second of that one time. A mean S is tr(σS)/tr σ, in which each direction counts by its conductivity, so off-diagonal terms can put it outside the three entries shown. The second model's rate can turn the sign of S, which is that model's doing and no prediction. Where heat excites about as many carriers as the doping gives, electrons and holes cancel in S, which then hangs on the gap and on the ratio of their times.

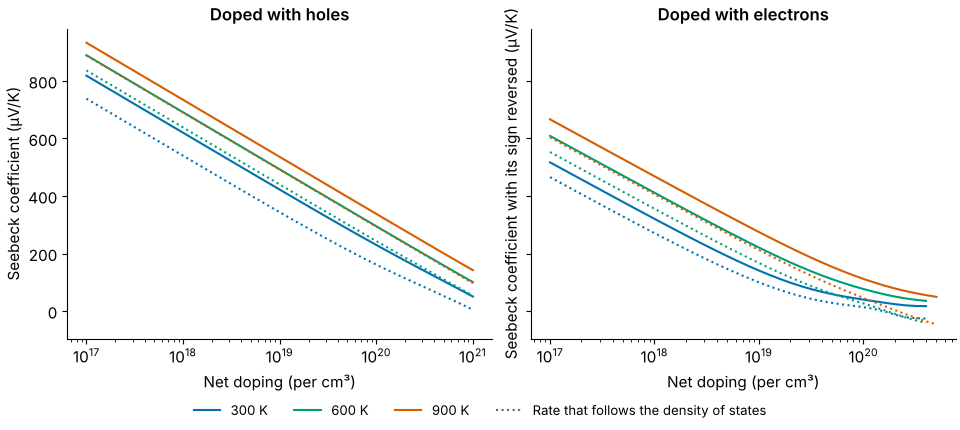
The Seebeck coefficient of NaZn6Cu6Ag5I24 (S908) from its bands alone, for grains side by side. Solid lines give every carrier the same time between collisions, and dotted ones a rate of scattering in proportion to the density of states.

With holes, BoltzTraP2's sums give the following, with S in μV/K:

| T (K) | Net doping per cm³ | Fermi level into the band (eV) | S xx | S yy | S zz | Mean S | Mean S in the second model | σ/τ (S/(m s)) |
| --- | --- | --- | --- | --- | --- | --- | --- | --- |
| 300 | 10¹⁷ | −0.182 | +837 | +803 | +830 | +818 | +738 | 1.11×10¹⁵ |
| 300 | 3×10¹⁷ | −0.153 | +743 | +708 | +736 | +724 | +644 | 3.32×10¹⁵ |
| 300 | 10¹⁸ | −0.122 | +639 | +605 | +632 | +620 | +540 | 1.11×10¹⁶ |
| 300 | 3×10¹⁸ | −0.093 | +545 | +510 | +538 | +526 | +446 | 3.32×10¹⁶ |
| 300 | 10¹⁹ | −0.062 | +441 | +407 | +435 | +422 | +344 | 1.10×10¹⁷ |
| 300 | 3×10¹⁹ | −0.032 | +348 | +313 | +342 | +329 | +253 | 3.26×10¹⁷ |
| 300 | 10²⁰ | +0.002 | +248 | +212 | +244 | +230 | +162 | 1.04×10¹⁸ |
| 300 | 3×10²⁰ | +0.040 | +160 | +125 | +156 | +143 | +86 | 2.82×10¹⁸ |
| 300 | 10²¹ | +0.097 | +59 | +39 | +57 | +50 | +5 | 6.52×10¹⁸ |
| 600 | 10¹⁷ | −0.437 | +904 | +874 | +898 | +890 | +837 | 6.09×10¹⁴ |
| 600 | 3×10¹⁷ | −0.380 | +809 | +780 | +803 | +795 | +742 | 1.83×10¹⁵ |
| 600 | 10¹⁸ | −0.318 | +705 | +676 | +700 | +691 | +638 | 6.09×10¹⁵ |
| 600 | 3×10¹⁸ | −0.261 | +611 | +581 | +605 | +597 | +544 | 1.82×10¹⁶ |
| 600 | 10¹⁹ | −0.198 | +507 | +478 | +501 | +493 | +440 | 6.06×10¹⁶ |
| 600 | 3×10¹⁹ | −0.141 | +412 | +383 | +407 | +398 | +346 | 1.80×10¹⁷ |
| 600 | 10²⁰ | −0.077 | +309 | +280 | +303 | +295 | +244 | 5.84×10¹⁷ |
| 600 | 3×10²⁰ | −0.015 | +215 | +186 | +209 | +202 | +152 | 1.61×10¹⁸ |
| 600 | 10²¹ | +0.063 | +114 | +85 | +106 | +101 | +53 | 4.07×10¹⁸ |
| 900 | 10¹⁷ | −0.718 | +948 | +917 | +938 | +933 | +888 | 3.60×10¹⁴ |
| 900 | 3×10¹⁷ | −0.633 | +853 | +822 | +843 | +838 | +794 | 1.08×10¹⁵ |
| 900 | 10¹⁸ | −0.540 | +749 | +718 | +740 | +735 | +690 | 3.59×10¹⁵ |
| 900 | 3×10¹⁸ | −0.454 | +655 | +624 | +645 | +640 | +595 | 1.08×10¹⁶ |
| 900 | 10¹⁹ | −0.361 | +551 | +520 | +541 | +536 | +492 | 3.58×10¹⁶ |
| 900 | 3×10¹⁹ | −0.275 | +456 | +425 | +447 | +442 | +397 | 1.07×10¹⁷ |
| 900 | 10²⁰ | −0.181 | +353 | +322 | +343 | +338 | +293 | 3.49×10¹⁷ |
| 900 | 3×10²⁰ | −0.092 | +259 | +227 | +249 | +244 | +199 | 9.87×10¹⁷ |
| 900 | 10²¹ | +0.013 | +158 | +123 | +146 | +142 | +97 | 2.70×10¹⁸ |

With four different tenths of the k-points left out of the fit, the mean S at 300 K and 10¹⁹ holes per cm³ is +422.0, +421.5, +421.7 and +421.8.

With electrons, BoltzTraP2's sums give the following, with S in μV/K:

| T (K) | Net doping per cm³ | Fermi level into the band (eV) | S xx | S yy | S zz | Mean S | Mean S in the second model | σ/τ (S/(m s)) |
| --- | --- | --- | --- | --- | --- | --- | --- | --- |
| 300 | 10¹⁷ | −0.091 | −516 | −518 | −517 | −517 | −466 | 1.04×10¹⁶ |
| 300 | 3×10¹⁷ | −0.062 | −422 | −424 | −423 | −423 | −372 | 3.13×10¹⁶ |
| 300 | 10¹⁸ | −0.029 | −320 | −322 | −320 | −321 | −271 | 1.04×10¹⁷ |
| 300 | 3×10¹⁸ | +0.004 | −230 | −232 | −230 | −230 | −184 | 3.10×10¹⁷ |
| 300 | 10¹⁹ | +0.053 | −141 | −142 | −140 | −141 | −100 | 1.01×10¹⁸ |
| 300 | 3×10¹⁹ | +0.123 | −80 | −79 | −78 | −79 | −44 | 2.83×10¹⁸ |
| 300 | 10²⁰ | +0.261 | −42 | −33 | −44 | −40 | −14 | 7.99×10¹⁸ |
| 300 | 3×10²⁰ | +0.449 | −32 | −7 | −7 | −18 | +24 | 1.62×10¹⁹ |
| 600 | 10¹⁷ | −0.239 | −611 | −607 | −609 | −609 | −553 | 9.60×10¹⁵ |
| 600 | 3×10¹⁷ | −0.182 | −516 | −513 | −514 | −515 | −459 | 2.88×10¹⁶ |
| 600 | 10¹⁸ | −0.118 | −413 | −410 | −411 | −411 | −356 | 9.58×10¹⁶ |
| 600 | 3×10¹⁸ | −0.058 | −321 | −317 | −318 | −319 | −263 | 2.86×10¹⁷ |
| 600 | 10¹⁹ | +0.016 | −223 | −218 | −221 | −221 | −167 | 9.33×10¹⁷ |
| 600 | 3×10¹⁹ | +0.102 | −145 | −137 | −143 | −142 | −90 | 2.65×10¹⁸ |
| 600 | 10²⁰ | +0.246 | −86 | −64 | −78 | −77 | −27 | 7.56×10¹⁸ |
| 600 | 3×10²⁰ | +0.429 | −61 | −22 | −26 | −40 | +30 | 1.54×10¹⁹ |
| 900 | 10¹⁷ | −0.412 | −674 | −658 | −666 | −667 | −604 | 8.57×10¹⁵ |
| 900 | 3×10¹⁷ | −0.327 | −580 | −564 | −571 | −572 | −509 | 2.57×10¹⁶ |
| 900 | 10¹⁸ | −0.233 | −477 | −460 | −468 | −469 | −406 | 8.55×10¹⁶ |
| 900 | 3×10¹⁸ | −0.145 | −383 | −367 | −374 | −375 | −312 | 2.55×10¹⁷ |
| 900 | 10¹⁹ | −0.044 | −284 | −266 | −274 | −275 | −212 | 8.35×10¹⁷ |
| 900 | 3×10¹⁹ | +0.063 | −200 | −178 | −188 | −190 | −127 | 2.38×10¹⁸ |
| 900 | 10²⁰ | +0.215 | −129 | −95 | −108 | −112 | −46 | 6.77×10¹⁸ |
| 900 | 3×10²⁰ | +0.395 | −90 | −41 | −45 | −64 | +20 | 1.39×10¹⁹ |

With four different tenths of the k-points left out of the fit, the mean S at 300 K and 10¹⁹ electrons per cm³ is −141.1, −140.7, −141.2 and −141.3.

### Limits

The error bar on a Seebeck coefficient from the bands alone is its largest change when a tenth of the k-points is left out of the fit. That covers the sampling alone, and not the functional or the model. Along [−1 0 2] the holes' mass is over 3, so their motion that way would be by hopping, and band transport's values along it aren't to be believed. Spin–orbit coupling is left out of S908, though heavy elements make up much of a band edge in the run that relaxed the cell, so that side's mass is uncertain. No power factor is given. It would need the static permittivity and the elastic constants of this cell from DFT. The bands are taken as rigid, and as they are at 0 K. Whether the crystal can be doped so far, or survives these temperatures, isn't decided here.
